# Simulated properties of Tl2GaRhF6, polymorph S6

The nominal charges in Tl2GaRhF6 are Tl +1, Ga +1, Rh +3 and F -1. A structure search gave the polymorphs and their orderings their names. “The learned potential” is the interatomic potential of that search. Our DFT code, like VASP, is a plane-wave DFT code. r²SCAN+EpsX is a hybrid whose share of exact exchange is set by the crystal's calculated ε∞. These logs supplement a report on the compound, whose other calculations supply the inputs that aren't derived here.

S6, an ordered state, as relaxed in r²SCAN+rVV10 with no U, in fractional coordinates:
P-1; a 5.570, b 10.846, c 10.919, α 106.2, β 90.5, γ 92.4
Tl 2i 0.976 0.798 0.087
Tl 2i 0.525 0.184 0.634
Tl 2i 0.107 0.774 0.730
Tl 2i 0.013 0.433 0.718
Ga 1h 0.500 0.500 0.500
Ga 1e 0.500 0.500 0.000
Ga 1d 0.500 0.000 0.000
Ga 1b 0.000 0.000 0.500
Rh 2i 0.470 0.680 0.820
Rh 2i 0.335 0.188 0.308
F 2i 0.481 0.515 0.677
F 2i 0.722 0.583 0.906
F 2i 0.492 0.822 0.986
F 2i 0.428 0.361 0.856
F 2i 0.219 0.587 0.507
F 2i 0.755 0.415 0.051
F 2i 0.337 0.025 0.158
F 2i 0.273 0.052 0.422
F 2i 0.321 0.338 0.470
F 2i 0.791 0.083 0.414
F 2i 0.205 0.980 0.914
F 2i 0.963 0.847 0.361
Tl has 3 to 8 F at 2.55–3.20 Å (uncounted ones from 3.18); Ga has 6 F at 1.86–1.96 Å; Rh has 3 or 4 F at 2.03–2.31 Å; Tl–Rh contacts of 2.56–2.61 Å; Rh–Rh contacts of 2.49 Å.
By those neighbours, the Tl polyhedra share corners, edges and faces with one another and form sheets; no two Ga share an anion; no two Rh share an anion. All the bonds between cations and anions together form a three-dimensional network.

A calculation below may use another cell or other axes, or relax the structure again.

## Magnetism of Tl2GaRhF6, polymorph S6

These runs look for the magnetic ground state. They fix a Hubbard U, try several fillings of the open shells, and go on to compare spin orders where there are any to compare.

Starting structure, polymorph S6, as r²SCAN+rVV10 relaxed it
atoms  volume (Å³ an atom)
40     15.821

Our DFT code, linear response in r²SCAN+U, polymorph S6, in a first state, with U in = Rh 4.0 eV, cell repeated 2×1×1
Crystal: 80 atoms, lattice volume = 1265.720 Å³
Rh (atom 28 and its equivalents): n₀ = 7.7709, χ₀ = -0.2312 eV⁻¹, χ = -0.1202 eV⁻¹, U = 3.822 eV
Rh (atom 30 and its equivalents): n₀ = 7.8897, χ₀ = -0.1972 eV⁻¹, χ = -0.1083 eV⁻¹, U = 3.984 eV

Our DFT code, linear response in r²SCAN+U, polymorph S6, in the lowest state of the search below, with U in = Rh 3.9 eV, cell repeated 2×1×1
Crystal: 80 atoms, lattice volume = 1265.720 Å³
Rh (atom 28 and its equivalents): n₀ = 7.8248, χ₀ = -0.2954 eV⁻¹, χ = -0.1248 eV⁻¹, U = 4.325 eV
Rh (atom 30 and its equivalents): n₀ = 8.0727, χ₀ = -0.3222 eV⁻¹, χ = -0.1284 eV⁻¹, U = 4.440 eV

U by element, polymorph S6. The U used comes from the state before the last search, as the mean over that element's sites, and the last column is how far it moves when recalculated in that search's lowest state
element  U used (eV)  from             change (eV)
Rh       3.9          linear response  0.48

Occupation-matrix control in r²SCAN+U, polymorph S6, Rh with 7 electrons on two of the cell's four Rh ions, over which the whole cell's energy is shared, while the others start as they last ended: 12 of 12 starts converged (the shell has 10 high-spin fillings), and the lowest 10 are listed
start                            above lowest (eV an ion)  gap (eV)  moments (μB)
↑ xz yz x2-y2 xy, ↓ xz yz xy     0.0000                    1.09      Rh |m| 0.25 to 1.25
↑ xz yz x2-y2 xy, ↓ xz yz x2-y2  0.0000                    1.09      Rh |m| 0.25 to 1.25
↑ z2 xz yz x2-y2 xy, ↓ xz yz     0.3644                    1.44      Rh |m| 1.41 to 1.62
↑ z2 xz yz x2-y2 xy, ↓ yz xy     0.3644                    1.45      Rh |m| 1.41 to 1.62
↑ z2 xz yz x2-y2 xy, ↓ x2-y2 xy  0.3644                    1.44      Rh |m| 1.41 to 1.62
↑ z2 xz yz x2-y2 xy, ↓ z2 yz     0.3644                    1.44      Rh |m| 1.41 to 1.62
↑ z2 xz yz x2-y2 xy, ↓ z2 xy     0.3644                    1.45      Rh |m| 1.41 to 1.62
↑ z2 xz yz x2-y2 xy, ↓ z2 x2-y2  0.3644                    1.44      Rh |m| 1.41 to 1.62
↑ z2 xz yz x2-y2 xy, ↓ yz x2-y2  0.3645                    1.45      Rh |m| 1.41 to 1.62
↑ z2 xz yz x2-y2 xy, ↓ xz x2-y2  0.7181                    1.20      Rh |m| 1.37 to 1.70

Occupation-matrix control in r²SCAN+U, polymorph S6, Rh with 6 electrons on two of the cell's four Rh ions, over which the whole cell's energy is shared, while the others start as they last ended: 9 of 9 starts converged (the shell has 5 high-spin fillings), and the lowest 9 are listed
start                         above lowest (eV an ion)  gap (eV)  moments (μB)
↑ z2 xz yz xy, ↓ xz yz        0.0000                    1.16      Rh |m| 0.10 to 1.42
↑ z2 xz yz xy, ↓ yz xy        0.0001                    1.17      Rh |m| 0.09 to 1.43
↑ z2 yz xy, ↓ z2 yz xy        0.0002                    1.17      Rh |m| 0.09 to 1.43
↑ xz yz xy, ↓ xz yz xy        0.0004                    1.18      Rh |m| 0.09 to 1.43
↑ z2 xz yz x2-y2 xy, ↓ yz     0.3602                    1.44      Rh |m| 1.41 to 1.62
↑ z2 xz yz x2-y2 xy, ↓ xy     0.4547                    1.73      Rh |m| 1.45 to 1.54
↑ z2 xz yz x2-y2 xy, ↓ xz     0.4547                    1.73      Rh |m| 1.45 to 1.54
↑ z2 xz yz x2-y2 xy, ↓ x2-y2  0.4547                    1.73      Rh |m| 1.45 to 1.54
↑ z2 xz yz x2-y2 xy, ↓ z2     0.4549                    1.73      Rh |m| 1.45 to 1.54

Our DFT code, U-ramping in r²SCAN+U, polymorph S6 (some columns)
ramp step   1: up U = 0.0000 eV  F+E_penalty+E_count = -151939.17296234 eV  (n_scf = 82, accepted)
ramp step   2: up U = 0.2500 eV  F+E_penalty+E_count = -151938.64825268 eV  (n_scf = 11, accepted)
ramp step   3: up U = 0.5000 eV  F+E_penalty+E_count = -151938.12787011 eV  (n_scf = 10, accepted)
ramp step   4: up U = 1.0000 eV  F+E_penalty+E_count = -151937.10016016 eV  (n_scf = 11, accepted)
ramp step   5: up U = 1.5000 eV  F+E_penalty+E_count = -151936.09021772 eV  (n_scf = 11, accepted)
ramp step   6: up U = 2.2500 eV  F+E_penalty+E_count = -151934.61043061 eV  (n_scf = 12, accepted)
ramp step   7: up U = 3.0000 eV  F+E_penalty+E_count = -151933.17692446 eV  (n_scf = 12, accepted)
ramp step   8: up U = 3.7500 eV  F+E_penalty+E_count = -151931.79672874 eV  (n_scf = 12, accepted)
ramp step   9: up U = 3.9000 eV  F+E_penalty+E_count = -151931.52791305 eV  (n_scf = 10, accepted)

The routes to the ground state at that U, polymorph S6. Each is named for its start, which the run is free to leave. The fillings tried have the nominal charge's count of electrons, or one within an electron of it. Where none of them beat the state that the search began with, an element's lowest filling is that state's
route                          E (eV)         gap (eV)  moments (μB)
lowest of all                  -151931.8716   1.568     Rh -0.88,+0.88,-0.95,+0.95
each element's lowest filling  -151931.52791  1.583     Rh -0.00,-0.00,+0.00,+0.00
Our code's search              -151931.8716   1.568     Rh -0.88,+0.88,-0.95,+0.95
U-ramping                      -151931.52791  1.584     Rh +0.00,+0.00,-0.00,-0.00

Unlike fillings after relaxation of the cell and atoms in r²SCAN+U+D4, polymorph S6. The spin orders are calculated on filling 2
state      atoms  volume (Å³ an atom)  space group  E (eV)         gap (eV)  moments (μB)
filling 1  40     16.694               P1           -151936.07018  1.674     Rh +1.30,-0.01,-0.01,-1.37
filling 2  40     17.039               P1           -151935.85685  1.811     Rh +0.16,+0.15,+1.40,+1.40
filling 3  40     16.742               P-1          -151936.27618  1.683     Rh +1.38,+1.38,+0.12,+0.12

The same in HSE06+D4, polymorph S6
state      E (eV)         gap (eV)  moments (μB)
filling 3  -151747.72808  1.134     Rh +1.12,+1.12,+0.45,+0.45
filling 1  -151748.2031   1.177     Rh +1.10,-0.69,+0.71,-1.17
filling 2  -151747.74392  1.602     Rh +0.42,+0.42,+1.22,+1.22

The primitive cell to which the supercells and wavevectors below refer, and its spins, polymorph S6
a =   5.7163  -0.3876   0.4439  (Å; length 5.747)
b =  -1.0988  11.4011  -0.0124  (Å; length 11.454)
c =   0.8942  -3.1885  10.5758  (Å; length 11.082)
element  fractional position   moment (μB)
Rh       0.3003 0.1831 0.3250  +1.40
Rh       0.7010 0.8177 0.6753  +1.40
smaller moments, which no order below turns over: Rh +0.15, Rh +0.15
The search's lowest state had opposed moments. At least one of them, on Rh, is too small in this relaxed state to count among these spins, so every order below may lie above a state that keeps it.

The lowest order after its own relaxation in r²SCAN+U+D4, polymorph S6
state         atoms  volume (Å³ an atom)  space group  E (eV)         gap (eV)  moments (μB)
lowest order  40     17.039               P1           -151935.85685  1.812     Rh +0.16,+0.15,+1.40,+1.40



Our DFT code, the lowest of the runs with spin–orbit coupling, polymorph S6. Fully relativistic potentials give this energy a zero of its own.
r²SCAN+U gives a shell that isn't half full too little orbital moment, in an f shell by several times, so its orbital and total moments here are unreliable
Magnetization: |M| = 4.0003 μB,  M = (+2.2497, +2.5788, -2.0714) μB
E sigma→0 (E₀):  -151629.525849 eV
--- Hubbard shell moments (per corrected site; Tr N in electrons; μ in μ_B) ---
  shell 0 (Rh): Tr N=7.9601  μ_S=(+0.0976, +0.1089, -0.0919)  μ_L=(+0.0798, +0.0916, -0.0631)  μ=(+0.1774, +0.2005, -0.1551)
  shell 1 (Rh): Tr N=7.9609  μ_S=(+0.0966, +0.1077, -0.0914)  μ_L=(+0.0798, +0.0916, -0.0633)  μ=(+0.1764, +0.1993, -0.1547)
  shell 2 (Rh): Tr N=7.9201  μ_S=(+0.9597, +1.1120, -0.8881)  μ_L=(+0.1095, +0.1230, -0.1026)  μ=(+1.0692, +1.2350, -0.9907)
  shell 3 (Rh): Tr N=7.9196  μ_S=(+0.9594, +1.1118, -0.8879)  μ_L=(+0.1093, +0.1230, -0.1024)  μ=(+1.0687, +1.2348, -0.9903)

Our DFT code, high-frequency dielectric tensor by linear response in HSE06, polymorph S6, and the hybrid's share of exact exchange
  6.965   -0.079    0.204
 -0.079    3.181   -0.146
  0.204   -0.146    3.121
3 / trace = 3 / 13.267 = 0.226
Our DFT code warned that the k-mesh looks too coarse for this response.

### Limits

An order is the lowest only among the collinear ones that were tried, and on the one state of the open shells that they started from. Any temperature is for classical spins with fitted couplings. For an open f shell that isn't half filled, those leave out the shell's large anisotropy, and the temperature is no prediction.

## Charges and bonding of Tl2GaRhF6 in polymorph S6

It is one ordered structure, in space group P-1.

Bader's analysis divides space at the surfaces across which the electron density has no gradient, so that each nucleus has a basin. The basins were found in the density of all electrons, rebuilt from the projector-augmented waves, with the weights of Yu and Trinkle in critic2. The smooth valence density was then added up in them, since a grid can't resolve the cusps at the nuclei.

The cell has 40 atoms, and these vectors in Å, which fix the axes x, y and z and all fractional coordinates: a₁ = (5.5700, -0.0310, 0.0046); a₂ = (-0.3983, 10.8384, 0.0093); a₃ = (-0.1241, -3.0543, 10.4824). The density is that of r²SCAN+rVV10 in VASP at 600 eV, on a 3×2×2 mesh of k-points, and is tabulated on a grid of 96×192×192 points.

```
       N       E                     dE             d eps       ncg     rms          rms(c)
DAV:   1    -0.708232593925E+03   -0.70823E+03   -0.84705E+00  5272   0.226E+01    0.504E+00
DAV:   2    -0.707975540553E+03    0.25705E+00   -0.29623E+00  5336   0.145E+01    0.319E+00
DAV:   3    -0.707971890588E+03    0.36500E-02   -0.36470E-01  7144   0.362E+00    0.233E+00
DAV:   4    -0.707971366455E+03    0.52413E-03   -0.57876E-02  6896   0.142E+00    0.229E+00
DAV:   5    -0.707968631462E+03    0.27350E-02   -0.17811E-02  7280   0.758E-01    0.205E+00
DAV:   6    -0.707965776139E+03    0.28553E-02   -0.16982E-02  6840   0.792E-01    0.653E-01
DAV:   7    -0.707961780701E+03    0.39954E-02   -0.97854E-03  6584   0.698E-01    0.123E-01
DAV:   8    -0.707962570691E+03   -0.78999E-03   -0.42949E-03  6320   0.277E-01    0.180E-01
DAV:   9    -0.707962566927E+03    0.37649E-05   -0.92562E-04  7024   0.937E-02    0.254E-01
DAV:  10    -0.707962529578E+03    0.37348E-04   -0.20839E-04  4288   0.435E-02    0.265E-01
DAV:  11    -0.707962401000E+03    0.12858E-03   -0.74335E-05  3688   0.272E-02    0.234E-01
DAV:  12    -0.707961691283E+03    0.70972E-03   -0.15148E-04  4608   0.402E-02    0.579E-02
DAV:  13    -0.707961266060E+03    0.42522E-03   -0.84527E-05  4072   0.419E-02    0.207E-01
DAV:  14    -0.707961332636E+03   -0.66576E-04   -0.22978E-05  3232   0.262E-02    0.176E-01
DAV:  15    -0.707961436193E+03   -0.10356E-03   -0.75159E-06  2896   0.180E-02    0.130E-01
DAV:  16    -0.707961586046E+03   -0.14985E-03   -0.48931E-06  2848   0.149E-02    0.643E-02
DAV:  17    -0.707961756865E+03   -0.17082E-03   -0.44190E-06  2752   0.133E-02    0.133E-02
DAV:  18    -0.707961781037E+03   -0.24172E-04   -0.33154E-06  2688   0.117E-02    0.232E-02
DAV:  19    -0.707961759017E+03    0.22020E-04   -0.21465E-06  2688   0.977E-03    0.121E-02
DAV:  20    -0.707961738567E+03    0.20450E-04   -0.16489E-06  2648   0.751E-03    0.331E-03
DAV:  21    -0.707961734369E+03    0.41984E-05   -0.13502E-06  2592   0.696E-03
   1 F= -.70796173E+03 E0= -.70796173E+03  d E =-.325915E-69
```

This is critic2's table, with the atoms in order of atomic number. Volumes are in bohr³, each of 0.14818 Å³. The last column has the valence electrons in each basin, and the columns cp, ncp and mult, which label the sites, aren't used. Nor are Pop and Lap, the sums of the whole density and its Laplacian, which the cusps spoil.

```
* Integrated atomic properties
# Integrable properties 1 to 4
# Id   cp   ncp   Name  Z   mult     Volume            Pop             Lap          electrons
  1    1    1      F    9   --   7.96839364E+01  9.77872728E+00  3.66538806E+01  7.72140585E+00
  2    2    1      F    9   --   7.96839364E+01  9.77872728E+00  3.66538806E+01  7.72140585E+00
  3    3    2      F    9   --   8.66294273E+01  9.78664065E+00  3.90633169E+00  7.74380335E+00
  4    4    2      F    9   --   8.66294273E+01  9.78664065E+00  3.90633168E+00  7.74380335E+00
  5    5    3      F    9   --   8.35218391E+01  9.70529760E+00  2.77467244E+01  7.71432783E+00
  6    6    3      F    9   --   8.35218391E+01  9.70529760E+00  2.77467244E+01  7.71432783E+00
  7    7    4      F    9   --   9.74470938E+01  9.77777696E+00  2.12586264E+00  7.78592052E+00
  8    8    4      F    9   --   9.74470938E+01  9.77777696E+00  2.12586264E+00  7.78592052E+00
  9    9    5      F    9   --   9.72780388E+01  9.77379398E+00 -3.04277835E-01  7.77414077E+00
  10   10   5      F    9   --   9.72780388E+01  9.77379398E+00 -3.04277834E-01  7.77414077E+00
  11   11   6      F    9   --   9.08367854E+01  9.73800962E+00 -1.34361627E+00  7.76328273E+00
  12   12   6      F    9   --   9.08367854E+01  9.73800962E+00 -1.34361627E+00  7.76328273E+00
  13   13   7      F    9   --   9.20774267E+01  9.68792064E+00 -9.43781210E+00  7.72000357E+00
  14   14   7      F    9   --   9.20774267E+01  9.68792064E+00 -9.43781210E+00  7.72000357E+00
  15   15   8      F    9   --   8.23160477E+01  9.81452912E+00 -8.15544397E+00  7.75700079E+00
  16   16   8      F    9   --   8.23160477E+01  9.81452912E+00 -8.15544400E+00  7.75700079E+00
  17   17   9      F    9   --   8.67531366E+01  9.75130730E+00 -4.70465610E-01  7.72738728E+00
  18   18   9      F    9   --   8.67531366E+01  9.75130730E+00 -4.70465612E-01  7.72738728E+00
  19   19   10     F    9   --   9.87172088E+01  9.79040297E+00 -7.17479607E-02  7.78161826E+00
  20   20   10     F    9   --   9.87172088E+01  9.79040297E+00 -7.17480508E-02  7.78161826E+00
  21   21   11     F    9   --   9.53036973E+01  9.74402661E+00 -5.26273358E-01  7.76862296E+00
  22   22   11     F    9   --   9.53036973E+01  9.74402661E+00 -5.26273385E-01  7.76862296E+00
  23   23   12     F    9   --   9.60278403E+01  9.75054619E+00  3.09967358E+00  7.79430875E+00
  24   24   12     F    9   --   9.60278403E+01  9.75054619E+00  3.09967359E+00  7.79430875E+00
  25   25   13     Ga   31  --   4.35862611E+01  6.04321455E+01 -6.77397802E+01  1.08282510E+01
  26   26   14     Ga   31  --   4.45786755E+01  6.04479632E+01 -2.13614188E+00  1.08436018E+01
  27   27   15     Ga   31  --   4.34571241E+01  6.04290056E+01 -6.16869906E+01  1.08251789E+01
  28   28   16     Ga   31  --   4.40431716E+01  6.04423639E+01 -4.69543101E+00  1.08382710E+01
  29   29   17     Rh   45  --   1.07726718E+02  4.27414314E+01 -1.17698437E+00  1.62670223E+01
  30   30   17     Rh   45  --   1.07726718E+02  4.27414314E+01 -1.17698437E+00  1.62670223E+01
  31   31   18     Rh   45  --   1.19486134E+02  5.72597764E+01  9.36848463E+00  1.63951701E+01
  32   32   18     Rh   45  --   1.19486134E+02  5.72597764E+01  9.36848462E+00  1.63951701E+01
  33   33   19     Tl   81  --   1.95849042E+02  7.75048275E+01  1.79388272E+00  1.41051756E+01
  34   34   19     Tl   81  --   1.95849042E+02  7.75048275E+01  1.79388253E+00  1.41051756E+01
  35   35   20     Tl   81  --   1.87166126E+02  7.48678765E+01  6.27597963E+00  1.41134510E+01
  36   36   21     Tl   81  --   1.63982086E+02  7.72604182E+01 -2.77188665E+00  1.42769242E+01
  37   37   22     Tl   81  --   1.86739250E+02  8.20966900E+01  1.41686041E+00  1.41227873E+01
  38   38   22     Tl   81  --   1.86739250E+02  8.20966900E+01  1.41686041E+00  1.41227873E+01
  39   39   20     Tl   81  --   1.87166126E+02  7.48678765E+01  6.27597963E+00  1.41134510E+01
  40   40   21     Tl   81  --   1.63982086E+02  7.72604182E+01 -2.77188693E+00  1.42769242E+01
------------------------------------------------------------------------------------------------
  Sum                            4.27074890E+03  1.29941148E+03 -2.11281215E-10  4.08000009E+02
```

critic2 took 10.7 s, reading the grids included, with 16 threads (AMD EPYC).

The basins hold 408.000 of the cell's 408 valence electrons, and fill 632.86 of its 632.86 Å³. An atom's charge is the valence count that the calculation gives it, less the electrons N in its basin. Its radius is that of a sphere of the basin's volume.

| Site | Atoms | Fractional position | Valence | N | Charge (e) | Volume (Å³) | Radius (Å) |
| --- | --- | --- | --- | --- | --- | --- | --- |
| Tl1 | 2 | 0.976 0.798 0.087 | 15 | 14.105 | +0.895 | 29.02 | 1.91 |
| Tl2 | 2 | 0.525 0.184 0.634 | 15 | 14.114 | +0.886 | 27.74 | 1.88 |
| Tl3 | 2 | 0.107 0.774 0.730 | 15 | 14.277 | +0.723 | 24.30 | 1.80 |
| Tl4 | 2 | 0.013 0.433 0.718 | 15 | 14.123 | +0.877 | 27.67 | 1.88 |
| Ga1 | 1 | 0.500 0.500 0.500 | 13 | 10.828 | +2.172 | 6.46 | 1.16 |
| Ga2 | 1 | 0.500 0.500 0.000 | 13 | 10.844 | +2.156 | 6.61 | 1.16 |
| Ga3 | 1 | 0.500 0.000 0.000 | 13 | 10.825 | +2.175 | 6.44 | 1.15 |
| Ga4 | 1 | 0.000 0.000 0.500 | 13 | 10.838 | +2.162 | 6.53 | 1.16 |
| Rh1 | 2 | 0.470 0.680 0.820 | 17 | 16.267 | +0.733 | 15.96 | 1.56 |
| Rh2 | 2 | 0.335 0.188 0.308 | 17 | 16.395 | +0.605 | 17.71 | 1.62 |
| F1 | 2 | 0.481 0.515 0.677 | 7 | 7.721 | -0.721 | 11.81 | 1.41 |
| F2 | 2 | 0.722 0.583 0.906 | 7 | 7.744 | -0.744 | 12.84 | 1.45 |
| F3 | 2 | 0.492 0.822 0.986 | 7 | 7.714 | -0.714 | 12.38 | 1.43 |
| F4 | 2 | 0.428 0.361 0.857 | 7 | 7.786 | -0.786 | 14.44 | 1.51 |
| F5 | 2 | 0.219 0.587 0.507 | 7 | 7.774 | -0.774 | 14.42 | 1.51 |
| F6 | 2 | 0.755 0.415 0.051 | 7 | 7.763 | -0.763 | 13.46 | 1.48 |
| F7 | 2 | 0.337 0.025 0.158 | 7 | 7.720 | -0.720 | 13.64 | 1.48 |
| F8 | 2 | 0.273 0.052 0.422 | 7 | 7.757 | -0.757 | 12.20 | 1.43 |
| F9 | 2 | 0.321 0.338 0.470 | 7 | 7.727 | -0.727 | 12.86 | 1.45 |
| F10 | 2 | 0.791 0.083 0.414 | 7 | 7.782 | -0.782 | 14.63 | 1.52 |
| F11 | 2 | 0.205 0.980 0.914 | 7 | 7.769 | -0.769 | 14.12 | 1.50 |
| F12 | 2 | 0.963 0.847 0.361 | 7 | 7.794 | -0.794 | 14.23 | 1.50 |

For an error bar the charges were found again in r²SCAN with lighter settings: 500 eV, a 2×2×1 mesh, a grid of 80×150×150 points and no rVV10.

```
* Integrated atomic properties
# Integrable properties 1 to 4
# Id   cp   ncp   Name  Z   mult     Volume            Pop             Lap          electrons
  1    1    1      F    9   --   7.95984065E+01  9.64096347E+00 -1.82854962E+01  7.71994651E+00
  2    2    1      F    9   --   7.95984065E+01  9.64096347E+00 -1.82854962E+01  7.71994651E+00
  3    3    2      F    9   --   8.68400377E+01  9.70811007E+00  5.58580861E-01  7.74721989E+00
  4    4    2      F    9   --   8.68400377E+01  9.70811007E+00  5.58580846E-01  7.74721989E+00
  5    5    3      F    9   --   8.33837247E+01  9.70248300E+00 -3.87098758E+01  7.71183972E+00
  6    6    3      F    9   --   8.33837247E+01  9.70248300E+00 -3.87098758E+01  7.71183972E+00
  7    7    4      F    9   --   9.69480192E+01  9.75151956E+00  1.12007789E+01  7.78406548E+00
  8    8    4      F    9   --   9.69480192E+01  9.75151956E+00  1.12007788E+01  7.78406548E+00
  9    9    5      F    9   --   9.74603166E+01  9.78256507E+00 -1.78104030E+00  7.77499852E+00
  10   10   5      F    9   --   9.74603166E+01  9.78256507E+00 -1.78104030E+00  7.77499852E+00
  11   11   6      F    9   --   9.08668954E+01  9.69320304E+00  2.30306984E+01  7.76383102E+00
  12   12   6      F    9   --   9.08668954E+01  9.69320304E+00  2.30306984E+01  7.76383102E+00
  13   13   7      F    9   --   9.17898423E+01  9.82864545E+00  2.09972559E+01  7.71834475E+00
  14   14   7      F    9   --   9.17898423E+01  9.82864545E+00  2.09972559E+01  7.71834475E+00
  15   15   8      F    9   --   8.22060960E+01  9.76057107E+00 -1.62598715E-02  7.75802692E+00
  16   16   8      F    9   --   8.22060960E+01  9.76057107E+00 -1.62598716E-02  7.75802692E+00
  17   17   9      F    9   --   8.63984813E+01  9.66448115E+00  2.20546573E+00  7.72472107E+00
  18   18   9      F    9   --   8.63984813E+01  9.66448115E+00  2.20546573E+00  7.72472107E+00
  19   19   10     F    9   --   9.86115170E+01  9.75649410E+00  3.80970457E+00  7.78164789E+00
  20   20   10     F    9   --   9.86115170E+01  9.75649410E+00  3.80970464E+00  7.78164789E+00
  21   21   11     F    9   --   9.52511114E+01  9.81050953E+00  2.01149399E+00  7.76911088E+00
  22   22   11     F    9   --   9.52511114E+01  9.81050953E+00  2.01149395E+00  7.76911088E+00
  23   23   12     F    9   --   9.57613945E+01  1.00259756E+01  5.37685425E+00  7.79318401E+00
  24   24   12     F    9   --   9.57613945E+01  1.00259756E+01  5.37685424E+00  7.79318401E+00
  25   25   13     Ga   31  --   4.36843606E+01  9.25017043E+01  3.57125947E+01  1.08311946E+01
  26   26   14     Ga   31  --   4.46408846E+01  9.25165875E+01 -1.45577429E+01  1.08455834E+01
  27   27   15     Ga   31  --   4.35190794E+01  9.24978046E+01  3.44612904E+01  1.08274157E+01
  28   28   16     Ga   31  --   4.41541273E+01  9.25104357E+01 -1.21536132E+01  1.08399138E+01
  29   29   17     Rh   45  --   1.07415783E+02  4.35319493E+01 -6.84772154E+00  1.62645724E+01
  30   30   17     Rh   45  --   1.07415783E+02  4.35319493E+01 -6.84772153E+00  1.62645724E+01
  31   31   18     Rh   45  --   1.19694294E+02  4.56212575E+01  2.86315349E+00  1.63918435E+01
  32   32   18     Rh   45  --   1.19694294E+02  4.56212575E+01  2.86315349E+00  1.63918435E+01
  33   33   19     Tl   81  --   1.96201836E+02  8.08556701E+01 -8.46226316E+00  1.41078862E+01
  34   34   19     Tl   81  --   1.96201836E+02  8.08556701E+01 -8.46226324E+00  1.41078862E+01
  35   35   20     Tl   81  --   1.87308804E+02  8.14928346E+01 -2.90079426E+01  1.41137561E+01
  36   36   21     Tl   81  --   1.64451622E+02  7.38471018E+01 -4.07308181E+00  1.42777418E+01
  37   37   22     Tl   81  --   1.87187043E+02  8.88338450E+01  1.33984307E+01  1.41252096E+01
  38   38   22     Tl   81  --   1.87187043E+02  8.88338450E+01  1.33984307E+01  1.41252096E+01
  39   39   20     Tl   81  --   1.87308804E+02  8.14928346E+01 -2.90079426E+01  1.41137561E+01
  40   40   21     Tl   81  --   1.64451622E+02  7.38471018E+01 -4.07308182E+00  1.42777418E+01
------------------------------------------------------------------------------------------------
  Sum                            4.27074890E+03  1.43264289E+03 -1.11652021E-10  4.08000000E+02
```

critic2 took 14.1 s, reading the grids included, with 16 threads (AMD EPYC).

Then they were found with those settings in the hybrid HSE06.

```
       N       E                     dE             d eps       ncg     rms          rms(c)
DAV:   1    -0.218468435823E+03   -0.21847E+03   -0.53938E+00  2652   0.136E+01    0.381E+00
DAV:   2    -0.218595380097E+03   -0.12694E+00   -0.73928E-01  2464   0.516E+00    0.305E+00
DAV:   3    -0.218599602444E+03   -0.42223E-02   -0.83941E-02  3204   0.139E+00    0.258E+00
DAV:   4    -0.218594075958E+03    0.55265E-02   -0.59515E-03  1564   0.465E-01    0.200E+00
DAV:   5    -0.218590663478E+03    0.34125E-02   -0.25251E-03  1204   0.317E-01    0.150E+00
DAV:   6    -0.218589097372E+03    0.15661E-02   -0.19962E-03  1132   0.266E-01    0.113E+00
DAV:   7    -0.218588489675E+03    0.60770E-03   -0.19333E-03  1128   0.234E-01    0.854E-01
DAV:   8    -0.218588241018E+03    0.24866E-03   -0.11562E-03  1016   0.223E-01    0.647E-01
DAV:   9    -0.218588142122E+03    0.98897E-04   -0.97581E-04   968   0.195E-01    0.494E-01
DAV:  10    -0.218588112187E+03    0.29934E-04   -0.79011E-04   936   0.176E-01    0.378E-01
DAV:  11    -0.218588113363E+03   -0.11757E-05   -0.63747E-04   904   0.156E-01    0.293E-01
DAV:  12    -0.218588130457E+03   -0.17093E-04   -0.51008E-04   904   0.141E-01    0.226E-01
DAV:  13    -0.218588153586E+03   -0.23130E-04   -0.40606E-04   904   0.124E-01    0.177E-01
DAV:  14    -0.218588177754E+03   -0.24168E-04   -0.32191E-04   904   0.112E-01
   1 F= -.21858818E+03 E0= -.21858818E+03  d E =-.543440E-21
```

```
* Integrated atomic properties
# Integrable properties 1 to 4
# Id   cp   ncp   Name  Z   mult     Volume            Pop             Lap          electrons
  1    1    1      F    9   --   7.98586731E+01  9.65518545E+00 -2.02455500E+01  7.73380277E+00
  2    2    1      F    9   --   7.98586747E+01  9.65518544E+00 -2.02455442E+01  7.73380278E+00
  3    3    2      F    9   --   8.71266739E+01  9.72254596E+00  1.41486816E+00  7.76121387E+00
  4    4    2      F    9   --   8.71266760E+01  9.72254596E+00  1.41486688E+00  7.76121390E+00
  5    5    3      F    9   --   8.36690403E+01  9.71667930E+00 -3.95354995E+01  7.72566929E+00
  6    6    3      F    9   --   8.36690406E+01  9.71667928E+00 -3.95354970E+01  7.72566931E+00
  7    7    4      F    9   --   9.72981669E+01  9.76601996E+00  1.21606318E+01  7.79821601E+00
  8    8    4      F    9   --   9.72981675E+01  9.76601996E+00  1.21606320E+01  7.79821600E+00
  9    9    5      F    9   --   9.79140816E+01  9.79672989E+00 -1.50458140E+00  7.78895316E+00
  10   10   5      F    9   --   9.79140800E+01  9.79672988E+00 -1.50458236E+00  7.78895315E+00
  11   11   6      F    9   --   9.12355443E+01  9.70833362E+00  2.37468760E+01  7.77849082E+00
  12   12   6      F    9   --   9.12355426E+01  9.70833362E+00  2.37468866E+01  7.77849080E+00
  13   13   7      F    9   --   9.21298322E+01  9.84261570E+00  2.23780511E+01  7.73202665E+00
  14   14   7      F    9   --   9.21298325E+01  9.84261571E+00  2.23780409E+01  7.73202666E+00
  15   15   8      F    9   --   8.24897503E+01  9.77316068E+00 -5.16479798E-02  7.77039762E+00
  16   16   8      F    9   --   8.24897502E+01  9.77316068E+00 -5.16366622E-02  7.77039762E+00
  17   17   9      F    9   --   8.67996119E+01  9.67914350E+00  4.00632957E+00  7.73906341E+00
  18   18   9      F    9   --   8.67996123E+01  9.67914351E+00  4.00631592E+00  7.73906342E+00
  19   19   10     F    9   --   9.91533196E+01  9.76983351E+00  2.19983813E+00  7.79494058E+00
  20   20   10     F    9   --   9.91533190E+01  9.76983351E+00  2.19985407E+00  7.79494057E+00
  21   21   11     F    9   --   9.56945761E+01  9.82435843E+00  1.79775630E+00  7.78272561E+00
  22   22   11     F    9   --   9.56945751E+01  9.82435841E+00  1.79775686E+00  7.78272559E+00
  23   23   12     F    9   --   9.61828466E+01  1.00419469E+01  5.40948808E+00  7.80915773E+00
  24   24   12     F    9   --   9.61828463E+01  1.00419469E+01  5.40947947E+00  7.80915773E+00
  25   25   13     Ga   31  --   4.32010979E+01  9.24799857E+01  3.50079192E+01  1.08111299E+01
  26   26   14     Ga   31  --   4.41165424E+01  9.24938353E+01 -1.41703376E+01  1.08244758E+01
  27   27   15     Ga   31  --   4.30360652E+01  9.24761450E+01  3.08503234E+01  1.08073799E+01
  28   28   16     Ga   31  --   4.36625436E+01  9.24889503E+01 -1.14290500E+01  1.08201262E+01
  29   29   17     Rh   45  --   1.07217306E+02  4.35250088E+01 -5.60394501E+00  1.62574837E+01
  30   30   17     Rh   45  --   1.07217308E+02  4.35250088E+01 -5.60394729E+00  1.62574837E+01
  31   31   18     Rh   45  --   1.19635180E+02  4.56207309E+01  3.26359176E+00  1.63910800E+01
  32   32   18     Rh   45  --   1.19635179E+02  4.56207308E+01  3.26359223E+00  1.63910800E+01
  33   33   19     Tl   81  --   1.95641945E+02  8.08301433E+01 -9.54403714E+00  1.40832312E+01
  34   34   19     Tl   81  --   1.95641946E+02  8.08301431E+01 -9.54405025E+00  1.40832312E+01
  35   35   20     Tl   81  --   1.86751236E+02  8.14672625E+01 -3.06532405E+01  1.40891905E+01
  36   36   21     Tl   81  --   1.62989873E+02  7.38024731E+01 -1.90753397E+00  1.42335138E+01
  37   37   22     Tl   81  --   1.86578673E+02  8.88070411E+01  1.25391902E+01  1.40992873E+01
  38   38   22     Tl   81  --   1.86578660E+02  8.88070395E+01  1.25391814E+01  1.40992872E+01
  39   39   20     Tl   81  --   1.86751241E+02  8.14672631E+01 -3.06532443E+01  1.40891906E+01
  40   40   21     Tl   81  --   1.62989872E+02  7.38024729E+01 -1.90754486E+00  1.42335137E+01
------------------------------------------------------------------------------------------------
  Sum                            4.27074890E+03  1.43263734E+03 -2.10601314E-10  4.08000000E+02
```

The error bar is the root of the sum of the squares of the two changes in each element's mean. It covers the settings and the choice between these two functionals, and not the choice of how to divide space.

| Element | First run (e) | Lighter settings (e) | HSE06 (e) | ± |
| --- | --- | --- | --- | --- |
| Tl | +0.845 | +0.844 | +0.874 | 0.030 |
| Ga | +2.166 | +2.164 | +2.184 | 0.020 |
| Rh | +0.669 | +0.672 | +0.676 | 0.005 |
| F | -0.754 | -0.754 | -0.768 | 0.014 |

Hirshfeld's rule divides space otherwise. It shares the density at each point among the atoms in proportion to their free, neutral densities, and usually gives smaller charges. Here it was applied to the smooth valence density of the first run.

```
* Integrated atomic properties
# Integrable properties 1 to 4
# Id   cp   ncp   Name  Z   mult     Volume            Pop             Lap          electrons
  1    1    1      F    9   --   5.64803360E+01  9.24350114E+00 -2.15375152E+00  7.18313831E+00
  2    2    1      F    9   --   5.64803360E+01  9.24350114E+00 -2.15375152E+00  7.18313831E+00
  3    3    2      F    9   --   6.03641209E+01  9.26491033E+00 -2.07027389E+00  7.21971234E+00
  4    4    2      F    9   --   6.03641209E+01  9.26491033E+00 -2.07027389E+00  7.21971234E+00
  5    5    3      F    9   --   5.85340568E+01  9.17723562E+00 -2.11146068E+00  7.18330274E+00
  6    6    3      F    9   --   5.85340568E+01  9.17723562E+00 -2.11146068E+00  7.18330274E+00
  7    7    4      F    9   --   6.61390888E+01  9.27809850E+00 -1.90391240E+00  7.28315181E+00
  8    8    4      F    9   --   6.61390888E+01  9.27809850E+00 -1.90391240E+00  7.28315181E+00
  9    9    5      F    9   --   6.61319578E+01  9.26792406E+00 -1.91379000E+00  7.26499770E+00
  10   10   5      F    9   --   6.61319578E+01  9.26792406E+00 -1.91379000E+00  7.26499770E+00
  11   11   6      F    9   --   6.25393076E+01  9.21807113E+00 -2.00899068E+00  7.24056671E+00
  12   12   6      F    9   --   6.25393076E+01  9.21807113E+00 -2.00899068E+00  7.24056671E+00
  13   13   7      F    9   --   6.25443363E+01  9.17084652E+00 -2.06308373E+00  7.20032903E+00
  14   14   7      F    9   --   6.25443363E+01  9.17084652E+00 -2.06308373E+00  7.20032903E+00
  15   15   8      F    9   --   5.71438781E+01  9.27441251E+00 -2.14263222E+00  7.21371973E+00
  16   16   8      F    9   --   5.71438781E+01  9.27441251E+00 -2.14263222E+00  7.21371973E+00
  17   17   9      F    9   --   5.99917136E+01  9.22499016E+00 -2.11576648E+00  7.19847709E+00
  18   18   9      F    9   --   5.99917136E+01  9.22499016E+00 -2.11576648E+00  7.19847709E+00
  19   19   10     F    9   --   6.50719020E+01  9.27280303E+00 -1.98490569E+00  7.26080811E+00
  20   20   10     F    9   --   6.50719020E+01  9.27280303E+00 -1.98490569E+00  7.26080811E+00
  21   21   11     F    9   --   6.43765351E+01  9.23122067E+00 -1.97044825E+00  7.25215620E+00
  22   22   11     F    9   --   6.43765351E+01  9.23122067E+00 -1.97044825E+00  7.25215620E+00
  23   23   12     F    9   --   6.44462022E+01  9.23505794E+00 -1.99976444E+00  7.27587866E+00
  24   24   12     F    9   --   6.44462022E+01  9.23505794E+00 -1.99976444E+00  7.27587866E+00
  25   25   13     Ga   31  --   1.14906205E+02  6.21255879E+01  5.75238676E+00  1.25345575E+01
  26   26   14     Ga   31  --   1.19690380E+02  6.21380415E+01  5.79925290E+00  1.25461925E+01
  27   27   15     Ga   31  --   1.18930702E+02  6.21191053E+01  5.76522725E+00  1.25282185E+01
  28   28   16     Ga   31  --   1.18818949E+02  6.21391096E+01  5.74824450E+00  1.25457006E+01
  29   29   17     Rh   45  --   1.31532627E+02  4.33004085E+01  2.47399510E+00  1.68186212E+01
  30   30   17     Rh   45  --   1.31532627E+02  4.33004085E+01  2.47399510E+00  1.68186212E+01
  31   31   18     Rh   45  --   1.43866492E+02  5.77300154E+01  2.10958269E+00  1.68565554E+01
  32   32   18     Rh   45  --   1.43866492E+02  5.77300154E+01  2.10958269E+00  1.68565554E+01
  33   33   19     Tl   81  --   2.36572571E+02  7.79638747E+01  2.12562548E+00  1.45669413E+01
  34   34   19     Tl   81  --   2.36572571E+02  7.79638747E+01  2.12562548E+00  1.45669413E+01
  35   35   20     Tl   81  --   2.25587625E+02  7.53562730E+01  2.27542378E+00  1.46055675E+01
  36   36   21     Tl   81  --   1.93801399E+02  7.76829049E+01  1.84744196E+00  1.47173933E+01
  37   37   22     Tl   81  --   2.24077184E+02  8.25522678E+01  2.07415526E+00  1.45813527E+01
  38   38   22     Tl   81  --   2.24077184E+02  8.25522678E+01  2.07415526E+00  1.45813527E+01
  39   39   20     Tl   81  --   2.25587625E+02  7.53562730E+01  2.27542378E+00  1.46055675E+01
  40   40   21     Tl   81  --   1.93801399E+02  7.76829049E+01  1.84744196E+00  1.47173933E+01
------------------------------------------------------------------------------------------------
  Sum                            4.27074890E+03  1.29941148E+03 -3.56964169E-09  4.08000009E+02
```

critic2 took 21.4 s, reading the grids included, with 16 threads (AMD EPYC).

| Element | Valence | Mean N | Hirshfeld charge (e) | Bader charge (e) |
| --- | --- | --- | --- | --- |
| Tl | 15 | 14.618 | +0.382 | +0.845 |
| Ga | 13 | 12.539 | +0.461 | +2.166 |
| Rh | 17 | 16.838 | +0.162 | +0.669 |
| F | 7 | 7.231 | -0.231 | -0.754 |

The nominal charges are oxidation states that were assumed with the composition, and not calculated, so they need not be this structure's. Against them the mean Bader charges are Tl +0.85 for +1 (85%), Ga +2.17 for +1 (217%), Rh +0.67 for +3 (22%) and F -0.75 for -1 (75%).

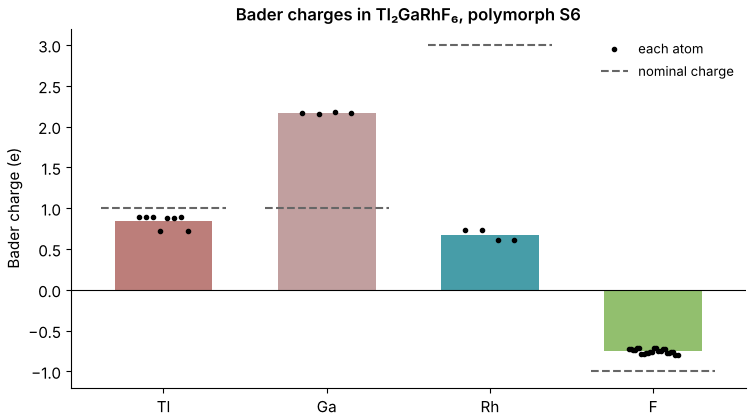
The Bader charge of each atom (dots) and each element's mean (bars), with the assumed nominal charges (dashed).

Neighbours are pairs with no third atom in the sphere that they span, and within 1.2 times either atom's nearest distance, with each distance scaled by the two covalent radii. A contact with under a fifth of the density of the densest one between the same elements is left out, as is one whose line dips twice. Along each pair's straight line the density of all electrons was interpolated, and its least value found. That lies close to the bond critical point of an unbent bond. It is low where closed shells touch, and higher where electrons are shared. Its place divides the distance into two radii.

| Pair | Distance (Å) | In the cell | Least density (e/Å³) | First radius (Å) | Second radius (Å) |
| --- | --- | --- | --- | --- | --- |
| Ga1–F5 | 1.857 | 2 | 0.724 | 0.89 | 0.97 |
| Ga3–F11 | 1.862 | 2 | 0.710 | 0.89 | 0.97 |
| Ga2–F4 | 1.873 | 2 | 0.690 | 0.92 | 0.96 |
| Ga2–F6 | 1.890 | 2 | 0.660 | 0.93 | 0.96 |
| Ga4–F8 | 1.892 | 2 | 0.648 | 0.93 | 0.96 |
| Ga3–F3 | 1.893 | 2 | 0.645 | 0.93 | 0.97 |
| Ga1–F1 | 1.895 | 2 | 0.640 | 0.93 | 0.97 |
| Ga4–F10 | 1.897 | 2 | 0.648 | 0.93 | 0.97 |
| Ga4–F12 | 1.914 | 2 | 0.619 | 0.94 | 0.98 |
| Ga3–F7 | 1.916 | 2 | 0.608 | 0.94 | 0.98 |
| Ga1–F9 | 1.923 | 2 | 0.597 | 0.94 | 0.98 |
| Ga2–F2 | 1.959 | 2 | 0.550 | 0.96 | 1.00 |
| Rh1–Rh2 | 2.492 | 2 | 0.571 | 1.27 | 1.22 |
| Tl3–Rh2 | 2.562 | 2 | 0.516 | 1.31 | 1.26 |
| Tl3–Rh1 | 2.607 | 2 | 0.462 | 1.36 | 1.25 |
| Rh1–F3 | 2.026 | 2 | 0.576 | 1.03 | 0.99 |
| Rh1–F1 | 2.032 | 2 | 0.564 | 1.04 | 1.00 |
| Rh2–F7 | 2.041 | 2 | 0.544 | 1.04 | 1.00 |
| Rh2–F9 | 2.056 | 2 | 0.523 | 1.05 | 1.01 |
| Rh1–F2 | 2.143 | 2 | 0.460 | 1.11 | 1.03 |
| Rh2–F8 | 2.195 | 2 | 0.384 | 1.14 | 1.05 |
| Rh1–F6 | 2.309 | 2 | 0.314 | 1.20 | 1.11 |
| Tl3–F10 | 2.547 | 2 | 0.218 | 1.38 | 1.17 |
| Tl1–F11 | 2.648 | 2 | 0.179 | 1.43 | 1.22 |
| Tl2–F8 | 2.697 | 2 | 0.163 | 1.46 | 1.24 |
| Tl2–F4 | 2.720 | 2 | 0.155 | 1.50 | 1.22 |
| Tl4–F5 | 2.721 | 2 | 0.155 | 1.47 | 1.25 |
| Tl2–F12 | 2.729 | 2 | 0.156 | 1.47 | 1.26 |
| Tl2–F8 | 2.760 | 2 | 0.143 | 1.49 | 1.27 |
| Tl4–F1 | 2.799 | 2 | 0.131 | 1.51 | 1.29 |
| Tl2–F10 | 2.815 | 2 | 0.130 | 1.52 | 1.29 |
| Tl4–F2 | 2.815 | 2 | 0.126 | 1.55 | 1.27 |
| Tl4–F6 | 2.858 | 2 | 0.117 | 1.57 | 1.29 |
| Tl1–F6 | 2.873 | 2 | 0.112 | 1.58 | 1.29 |
| Tl2–F12 | 2.887 | 2 | 0.116 | 1.59 | 1.30 |
| Tl1–F12 | 2.888 | 2 | 0.111 | 1.59 | 1.30 |
| Tl1–F2 | 2.907 | 2 | 0.104 | 1.60 | 1.31 |
| Tl4–F12 | 2.920 | 2 | 0.104 | 1.61 | 1.31 |
| Tl1–F4 | 2.946 | 2 | 0.099 | 1.59 | 1.36 |
| Tl1–F3 | 2.954 | 2 | 0.093 | 1.62 | 1.33 |
| Tl4–F4 | 2.991 | 2 | 0.092 | 1.65 | 1.35 |
| Tl2–F9 | 3.009 | 2 | 0.086 | 1.65 | 1.35 |
| Tl1–F7 | 3.038 | 2 | 0.079 | 1.67 | 1.37 |
| Tl2–Tl4 | 3.669 | 2 | 0.059 | 1.83 | 1.83 |
| Tl3–Tl4 | 3.679 | 2 | 0.060 | 1.84 | 1.84 |
| Tl1–Tl4 | 3.704 | 2 | 0.053 | 1.85 | 1.85 |
| Tl1–Tl3 | 3.920 | 2 | 0.036 | 1.96 | 1.96 |
| Tl2–Tl4 | 3.940 | 2 | 0.033 | 1.97 | 1.97 |
| Tl1–Tl2 | 4.065 | 2 | 0.029 | 2.03 | 2.03 |

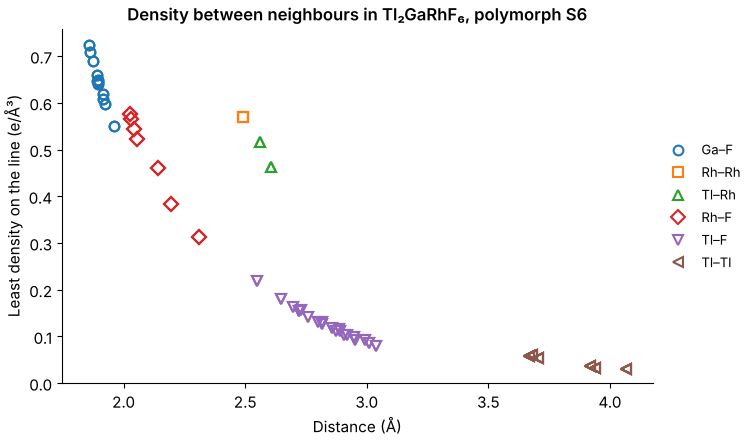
The least electron density on the straight line between each pair of neighbours, against their distance.

This is the density in e/Å³ along the densest contact of each pair of elements, against the share of the way from the first atom to the second.

| Share | Ga–F, 1.86 Å | Rh–Rh, 2.49 Å | Tl–Rh, 2.56 Å | Rh–F, 2.03 Å | Tl–F, 2.55 Å | Tl–Tl, 3.68 Å |
| --- | --- | --- | --- | --- | --- | --- |
| 0.15 | 52.4 | 14.5 | 28.8 | 30.1 | 29.1 | 9.94 |
| 0.20 | 24.8 | 8.4 | 12.6 | 12.1 | 12.8 | 3.19 |
| 0.25 | 10.4 | 4.49 | 5.66 | 7.69 | 5.92 | 1.12 |
| 0.30 | 4.34 | 2.27 | 2.56 | 4.33 | 2.67 | 0.466 |
| 0.35 | 1.99 | 1.26 | 1.29 | 2.26 | 1.26 | 0.22 |
| 0.40 | 1.09 | 0.816 | 0.784 | 1.2 | 0.641 | 0.117 |
| 0.45 | 0.771 | 0.629 | 0.581 | 0.733 | 0.362 | 0.0735 |
| 0.50 | 0.731 | 0.572 | 0.517 | 0.581 | 0.243 | 0.0599 |
| 0.55 | 0.861 | 0.604 | 0.55 | 0.62 | 0.219 | 0.0704 |
| 0.60 | 1.18 | 0.761 | 0.705 | 0.828 | 0.278 | 0.112 |
| 0.65 | 1.76 | 1.17 | 1.09 | 1.26 | 0.445 | 0.214 |
| 0.70 | 2.71 | 2.14 | 2 | 2.04 | 0.825 | 0.461 |
| 0.75 | 4.28 | 4.31 | 4.04 | 3.4 | 1.64 | 1.12 |
| 0.80 | 6.68 | 8.21 | 7.86 | 5.68 | 3.32 | 3.19 |
| 0.85 | 9.9 | 14.4 | 13.6 | 9.01 | 6.53 | 9.94 |

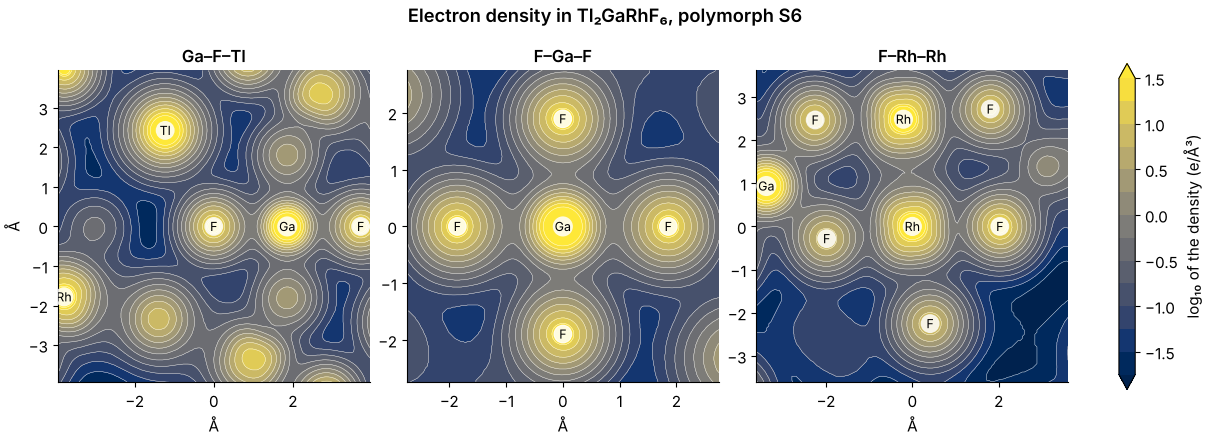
The density of all electrons in planes through Ga–F–Tl, F–Ga–F and F–Rh–Rh, with contours a quarter of a decade apart. Atoms within 0.35 Å of a plane are labelled.

The electron localisation function, ELF, is near 1 where electrons pair, 0.5 in a uniform gas, and near 0 between closed shells. It was found from the smooth valence orbitals on a grid of 36×70×70 points, so it is only qualitative near a nucleus, and means nothing inside the cores. These are its values along the same lines.

| Share | Ga–F | Rh–Rh | Tl–Rh | Rh–F | Tl–F | Tl–Tl |
| --- | --- | --- | --- | --- | --- | --- |
| 0.25 | 0.04 | 0.52 | 0.16 | 0.56 | 0.14 | 0.38 |
| 0.30 | 0.10 | 0.41 | 0.24 | 0.46 | 0.22 | 0.40 |
| 0.35 | 0.15 | 0.33 | 0.36 | 0.29 | 0.31 | 0.33 |
| 0.40 | 0.15 | 0.33 | 0.41 | 0.15 | 0.31 | 0.23 |
| 0.45 | 0.14 | 0.40 | 0.38 | 0.08 | 0.20 | 0.10 |
| 0.50 | 0.21 | 0.43 | 0.36 | 0.08 | 0.09 | 0.06 |
| 0.55 | 0.43 | 0.35 | 0.32 | 0.20 | 0.08 | 0.09 |
| 0.60 | 0.67 | 0.27 | 0.27 | 0.49 | 0.19 | 0.22 |
| 0.65 | 0.79 | 0.27 | 0.28 | 0.74 | 0.47 | 0.34 |
| 0.70 | 0.81 | 0.36 | 0.37 | 0.82 | 0.73 | 0.41 |
| 0.75 | 0.79 | 0.49 | 0.49 | 0.82 | 0.82 | 0.38 |

| Pair | Mean ELF where the density is least |
| --- | --- |
| Ga–F | 0.17 |
| Rh–Rh | 0.42 |
| Tl–Rh | 0.34 |
| Rh–F | 0.08 |
| Tl–F | 0.05 |
| Tl–Tl | 0.04 |

Its maxima above 0.6 that lie over 0.45 Å from every nucleus mark bonding pairs, lone pairs, or the closed outer shell of an anion or a cation. One this close to a heavy atom can lie inside its core. In a void with almost no density the function is unreliable. Those over 0.5 Å beyond the nearest atom's covalent radius aren't listed. This is the highest beside each site.

| Nearest site | ELF | Fractional position | Distance (Å) | Next nearest | Its distance (Å) |
| --- | --- | --- | --- | --- | --- |
| F9 | 0.86 | 0.222 0.343 0.471 | 0.55 | Rh2 | 2.20 |
| F1 | 0.86 | 0.556 0.486 0.686 | 0.56 | Ga1 | 2.10 |
| F3 | 0.86 | 0.417 0.814 0.014 | 0.54 | Ga3 | 2.10 |
| F7 | 0.86 | 0.389 0.000 0.186 | 0.54 | Ga3 | 2.13 |
| F2 | 0.86 | 0.778 0.614 0.943 | 0.54 | Ga2 | 2.15 |
| F6 | 0.85 | 0.778 0.371 0.014 | 0.55 | Ga2 | 2.16 |
| F8 | 0.85 | 0.333 0.014 0.400 | 0.55 | Ga4 | 2.18 |
| F5 | 0.85 | 0.139 0.557 0.514 | 0.56 | Ga1 | 2.12 |
| F11 | 0.85 | 0.861 0.029 0.057 | 0.51 | Ga3 | 2.09 |
| F10 | 0.85 | 0.278 0.957 0.614 | 0.58 | Ga4 | 2.13 |
| F4 | 0.85 | 0.500 0.329 0.857 | 0.55 | Ga2 | 2.07 |
| F12 | 0.85 | 0.972 0.857 0.314 | 0.56 | Ga4 | 2.18 |
| Rh1 | 0.77 | 0.500 0.686 0.871 | 0.57 | F3 | 1.65 |
| Rh2 | 0.77 | 0.278 0.143 0.300 | 0.55 | F7 | 1.75 |

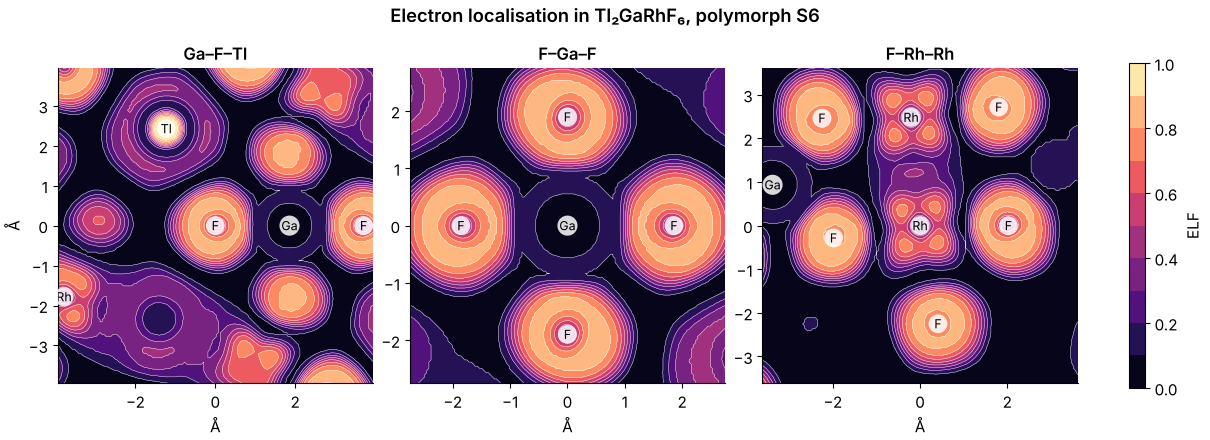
The electron localisation function of the valence electrons in planes through Ga–F–Tl, F–Ga–F and F–Rh–Rh. Atoms within 0.35 Å of a plane are labelled, and values inside their cores mean nothing. Any specks or ragged edges where the density is low are numerical noise.

VASP averages an electron's electrostatic energy in the smooth density over a small sphere round each nucleus. Between atoms of one element, a lower energy tends to bind the core electrons more tightly. It isn't a core level, which also feels exchange and correlation, and the true shape of the atom's own shells inside its sphere. So calculated core levels can split by more or less. These are VASP's values in eV, with the atoms in order of atomic number.

```
 average (electrostatic) potential at core
       1-120.8544       2-120.8544       3-120.1111       4-120.1111       5-120.7905
       6-120.7905       7-119.2577       8-119.2577       9-119.5461      10-119.5461
      11-119.7518      12-119.7518      13-120.4015      14-120.4015      15-120.1392
      16-120.1392      17-120.4994      18-120.4994      19-119.4881      20-119.4881
      21-119.7598      22-119.7598      23-119.5342      24-119.5342      25-118.3995
      26-118.0327      27-118.4211      28-118.0641      29-102.3358      30-102.3358
      31-101.8667      32-101.8667      33 -55.9031      34 -55.9031      35 -55.6727
      36 -56.0298      37 -56.0017      38 -56.0017      39 -55.6727      40 -56.0298
```

| Site | Energy at the core (eV) | Below the element's mean (eV) | Madelung potential of the Bader charges (V) | Of the nominal charges (V) |
| --- | --- | --- | --- | --- |
| Tl1 | -55.903 | 0.00 | -8.13 | -11.34 |
| Tl2 | -55.673 | -0.23 | -8.74 | -13.64 |
| Tl3 | -56.030 | +0.13 | -4.91 | +1.47 |
| Tl4 | -56.002 | +0.10 | -7.45 | -10.25 |
| Ga1 | -118.400 | +0.17 | -22.16 | -15.63 |
| Ga2 | -118.033 | -0.20 | -23.46 | -20.46 |
| Ga3 | -118.421 | +0.19 | -22.58 | -16.22 |
| Ga4 | -118.064 | -0.17 | -24.14 | -22.25 |
| Rh1 | -102.336 | +0.23 | -6.52 | -17.23 |
| Rh2 | -101.867 | -0.23 | -5.87 | -16.40 |
| F1 | -120.854 | +0.84 | +9.50 | +13.47 |
| F2 | -120.111 | +0.10 | +8.19 | +9.92 |
| F3 | -120.790 | +0.78 | +8.92 | +12.67 |
| F4 | -119.258 | -0.75 | +8.29 | +3.62 |
| F5 | -119.546 | -0.47 | +9.21 | +8.87 |
| F6 | -119.752 | -0.26 | +8.46 | +7.99 |
| F7 | -120.401 | +0.39 | +8.21 | +12.91 |
| F8 | -120.139 | +0.13 | +7.50 | +7.69 |
| F9 | -120.499 | +0.49 | +8.78 | +13.43 |
| F10 | -119.488 | -0.52 | +7.63 | +6.08 |
| F11 | -119.760 | -0.25 | +8.87 | +8.72 |
| F12 | -119.534 | -0.48 | +8.26 | +3.30 |

The Madelung potentials are Ewald sums over point charges at the other nuclei. A higher one binds electrons more tightly, but it leaves out the atom's own charge and the shapes of its neighbours, so it need not follow small shifts. Their energy, E = ½ Σ qV, is -5.25 eV per atom with the Bader charges and -7.02 with the nominal ones.

## Thermal expansion and heat capacity of polymorph S6

The phonons here are calculated in the learned interatomic potential that was used for the structure search.

A harmonic crystal doesn't expand. A real one does because its frequencies change with strain, so that straining it can lower the phonons' free energy at the cost of some elastic energy. Two routes are taken. The first expands to first order about the static structure, which gives every direction. The second finds the least of the free energy over several volumes, which also gives the bulk modulus against temperature, but it keeps the static shape of the cell at each volume. Neither includes the change of frequency that the phonons' own amplitudes bring.

### Polymorph S6

The structure (P-1, 40 atoms) was taken from DFT and relaxed again in the learned potential, since phonons need a structure at rest in the forces that are used. Its volume went from 15.822 to 15.874 Å³ per atom, a change of 0.3%, and the furthest that an atom moved within the cell was 0.068 Å. The conventional cell is then a = 5.586, b = 10.860 and c = 10.916 Å, with α = 106.3°, β = 90.8° and γ = 91.7°.

The force constants come from moving each of the 40 atoms of the primitive cell by ±0.02 Å along three axes, in a supercell of 2520 atoms whose shortest repeat is 37.0 Å. On a mesh of 12×6×6 wave vectors, which avoids Γ, the frequencies reach 18.21 THz and average 6.97 THz. The lowest is 0.13 THz, so none is imaginary.

The mesh's modes are spread as follows, per atom of the crystal. Each mode is divided among the elements by their shares of its kinetic energy.

| Frequency (THz) | All | F | Ga | Rh | Tl |
| --- | --- | --- | --- | --- | --- |
| 0.00 to 0.61 | 0.0598 | 0.0043 | 0.0014 | 0.0024 | 0.0517 |
| 0.61 to 1.21 | 0.2435 | 0.0177 | 0.0078 | 0.0066 | 0.2115 |
| 1.21 to 1.82 | 0.2433 | 0.0370 | 0.0115 | 0.0155 | 0.1793 |
| 1.82 to 2.43 | 0.1775 | 0.0608 | 0.0156 | 0.0172 | 0.0840 |
| 2.43 to 3.04 | 0.1451 | 0.0813 | 0.0211 | 0.0131 | 0.0296 |
| 3.04 to 3.64 | 0.1387 | 0.0865 | 0.0235 | 0.0172 | 0.0115 |
| 3.64 to 4.25 | 0.1088 | 0.0637 | 0.0133 | 0.0250 | 0.0068 |
| 4.25 to 4.86 | 0.1019 | 0.0614 | 0.0070 | 0.0292 | 0.0043 |
| 4.86 to 5.46 | 0.1021 | 0.0620 | 0.0098 | 0.0284 | 0.0019 |
| 5.46 to 6.07 | 0.1272 | 0.0955 | 0.0069 | 0.0202 | 0.0046 |
| 6.07 to 6.68 | 0.0896 | 0.0498 | 0.0068 | 0.0245 | 0.0085 |
| 6.68 to 7.29 | 0.1179 | 0.0756 | 0.0101 | 0.0289 | 0.0033 |
| 7.29 to 7.89 | 0.1679 | 0.1323 | 0.0189 | 0.0156 | 0.0012 |
| 7.89 to 8.50 | 0.1799 | 0.1339 | 0.0381 | 0.0071 | 0.0007 |
| 8.50 to 9.11 | 0.1051 | 0.0834 | 0.0156 | 0.0056 | 0.0005 |
| 9.11 to 9.72 | 0.0579 | 0.0481 | 0.0043 | 0.0054 | 0.0001 |
| 9.72 to 10.32 | 0.0818 | 0.0729 | 0.0051 | 0.0038 | 0.0001 |
| 10.32 to 10.93 | 0.0688 | 0.0600 | 0.0038 | 0.0050 | 0.0001 |
| 10.93 to 11.54 | 0.1059 | 0.0871 | 0.0093 | 0.0094 | 0.0001 |
| 11.54 to 12.14 | 0.0736 | 0.0609 | 0.0098 | 0.0028 | 0.0001 |
| 12.14 to 12.75 | 0.0287 | 0.0179 | 0.0072 | 0.0036 | 0.0000 |
| 12.75 to 13.36 | 0.0476 | 0.0445 | 0.0007 | 0.0024 | 0.0000 |
| 13.36 to 13.97 | 0.0524 | 0.0401 | 0.0120 | 0.0003 | 0.0000 |
| 13.97 to 14.57 | 0.0344 | 0.0294 | 0.0006 | 0.0044 | 0.0000 |
| 14.57 to 15.18 | 0.0690 | 0.0580 | 0.0091 | 0.0019 | 0.0000 |
| 15.18 to 15.79 | 0.0707 | 0.0568 | 0.0132 | 0.0006 | 0.0000 |
| 15.79 to 16.39 | 0.0925 | 0.0789 | 0.0132 | 0.0003 | 0.0000 |
| 16.39 to 17.00 | 0.0348 | 0.0309 | 0.0021 | 0.0018 | 0.0000 |
| 17.00 to 17.61 | 0.0236 | 0.0209 | 0.0024 | 0.0003 | 0.0000 |
| 17.61 to 18.22 | 0.0500 | 0.0484 | 0.0001 | 0.0015 | 0.0000 |

#### Heat capacity and entropy

With x = hν/kT, a mode adds k·x²eˣ/(eˣ − 1)² to the heat capacity, k[x/(eˣ − 1) − ln(1 − e⁻ˣ)] to the entropy, and hν/2 + kT ln(1 − e⁻ˣ) to the free energy. These are averaged over the mesh, and given per atom. The mean square frequency is 72.54 THz², which corresponds to a Debye temperature of (h/k)·√(5⟨ν²⟩/3) = 528 K.

| T (K) | Free energy (meV) | Energy (meV) | Entropy (k) | Cv (k) | Cv (J/(g K)) |
| --- | --- | --- | --- | --- | --- |
| 0 | 43.25 | 43.25 | 0.0000 | 0.0000 | 0.0000 |
| 30 | 42.90 | 43.87 | 0.3742 | 0.5572 | 0.0666 |
| 40 | 42.50 | 44.43 | 0.5592 | 0.7333 | 0.0877 |
| 50 | 41.94 | 45.13 | 0.7400 | 0.8903 | 0.1064 |
| 75 | 39.88 | 47.43 | 1.1687 | 1.2396 | 0.1482 |
| 100 | 36.92 | 50.43 | 1.5676 | 1.5400 | 0.1841 |
| 125 | 33.14 | 54.03 | 1.9391 | 1.7914 | 0.2142 |
| 150 | 28.59 | 58.12 | 2.2846 | 1.9969 | 0.2388 |
| 200 | 17.38 | 67.41 | 2.9032 | 2.2965 | 0.2746 |
| 250 | 3.69 | 77.76 | 3.4380 | 2.4905 | 0.2978 |
| 300 | −12.15 | 88.78 | 3.9042 | 2.6187 | 0.3131 |
| 350 | −29.87 | 100.26 | 4.3148 | 2.7060 | 0.3236 |
| 400 | −49.27 | 112.06 | 4.6804 | 2.7674 | 0.3309 |
| 450 | −70.15 | 124.09 | 5.0091 | 2.8119 | 0.3362 |
| 500 | −92.39 | 136.28 | 5.3072 | 2.8451 | 0.3402 |
| 600 | −140.44 | 161.01 | 5.8302 | 2.8900 | 0.3455 |
| 700 | −192.65 | 186.04 | 6.2779 | 2.9180 | 0.3489 |
| 800 | −248.47 | 211.27 | 6.6689 | 2.9367 | 0.3511 |
| 900 | −307.46 | 236.64 | 7.0156 | 2.9497 | 0.3527 |
| 1000 | −369.28 | 262.10 | 7.3269 | 2.9590 | 0.3538 |

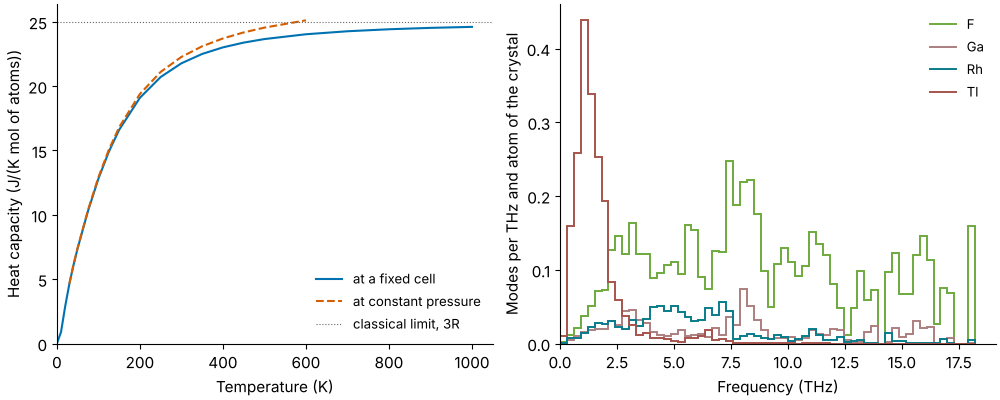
The lattice's heat capacity in S6 (left), and the density of the phonons from which it comes, divided among the elements by their shares of each mode's kinetic energy (right). The curve at constant pressure ends before the strain from warming passes 1.7% in the mean or 3% in one direction.

#### Stiffness

The cell was strained by ±0.6% in each of the six Voigt directions, with shears as engineering strains, and its atoms were relaxed each time. x, y and z are the Cartesian axes in which the conventional cell's unit vectors are a = (1.000, 0.000, 0.000), b = (−0.031, 1.000, 0.000), c = (−0.014, −0.281, 0.959). Stresses are in GPa, and positive in tension.

| Strain | xx | yy | zz | yz | xz | xy | Energy (meV/atom) | Largest shift (Å) |
| --- | --- | --- | --- | --- | --- | --- | --- | --- |
| +xx | 0.351 | 0.147 | 0.166 | 0.006 | −0.002 | −0.011 | 0.106 | 0.021 |
| −xx | −0.366 | −0.155 | −0.171 | −0.005 | 0.004 | 0.012 | 0.111 | 0.020 |
| +yy | 0.146 | 0.403 | 0.316 | −0.004 | −0.016 | 0.003 | 0.121 | 0.022 |
| −yy | −0.156 | −0.422 | −0.328 | 0.005 | 0.016 | −0.001 | 0.125 | 0.020 |
| +zz | 0.162 | 0.314 | 0.506 | 0.108 | −0.010 | −0.014 | 0.151 | 0.017 |
| −zz | −0.175 | −0.330 | −0.525 | −0.114 | 0.011 | 0.018 | 0.157 | 0.017 |
| +yz | 0.002 | −0.009 | 0.108 | 0.199 | 0.008 | 0.000 | 0.061 | 0.016 |
| −yz | −0.006 | 0.002 | −0.113 | −0.203 | −0.007 | 0.002 | 0.060 | 0.016 |
| +xz | −0.005 | −0.017 | −0.012 | 0.008 | 0.063 | 0.003 | 0.019 | 0.015 |
| −xz | 0.002 | 0.015 | 0.010 | −0.007 | −0.067 | −0.004 | 0.020 | 0.013 |
| +xy | −0.013 | 0.000 | −0.016 | −0.001 | 0.004 | 0.060 | 0.019 | 0.013 |
| −xy | 0.011 | −0.003 | 0.017 | 0.001 | −0.003 | −0.061 | 0.020 | 0.013 |

Each column of the stiffness is the difference between two such stresses over 0.012. So C₁₁ = (0.351 − (−0.366))/0.012 = 59.7 GPa. Making the matrix symmetric and giving it the relaxed structure's symmetry changes no entry by more than 0.2 GPa.

| C (GPa) | xx | yy | zz | yz | xz | xy |
| --- | --- | --- | --- | --- | --- | --- |
| xx | 59.7 | 25.2 | 28.1 | 0.8 | −0.5 | −2.0 |
| yy | 25.2 | 68.7 | 53.6 | −0.8 | −2.6 | 0.3 |
| zz | 28.1 | 53.6 | 86.0 | 18.4 | −1.8 | −2.7 |
| yz | 0.8 | −0.8 | 18.4 | 33.5 | 1.2 | −0.1 |
| xz | −0.5 | −2.6 | −1.8 | 1.2 | 10.8 | 0.6 |
| xy | −2.0 | 0.3 | −2.7 | −0.1 | 0.6 | 10.1 |

Its least eigenvalue is 9.2 GPa, so it resists every strain. Its inverse is the compliance S, and one over the sum of S's upper left nine entries is the static bulk modulus under even pressure, 43.3 GPa.

#### Grüneisen parameters

The force constants were calculated again in each of the twelve strained cells. A mode with eigenvector e and angular frequency ω then has γᵢ = −⟨e|∂D/∂εᵢ|e⟩/(2ω²) = −∂ln ω/∂εᵢ, where D is the dynamical matrix, and its volume parameter is the mean of γ along x, y and z. The optical modes at Γ are these. Modes within 0.005 THz share their mean. No separate long-range electric term is added to the phonons, so the splitting of longitudinal from transverse optical modes is missing at Γ and rough near it.

| Mode | THz | Mostly | γ xx | γ yy | γ zz | γ volume |
| --- | --- | --- | --- | --- | --- | --- |
| 4 | 0.50 | Tl 98% | 7.71 | 11.31 | 0.49 | 6.50 |
| 5 | 0.68 | Tl 93% | 1.41 | 5.18 | 0.89 | 2.49 |
| 6 | 0.75 | Tl 94% | 3.50 | 2.80 | 1.70 | 2.67 |
| 7 | 0.89 | Tl 85% | 3.21 | 2.35 | 1.85 | 2.47 |
| 8 | 0.93 | Tl 73% | −1.24 | 0.02 | 0.69 | −0.18 |
| 9 | 0.98 | Tl 93% | 2.35 | 2.81 | 3.13 | 2.76 |
| 10 | 1.00 | Tl 76% | 0.73 | 1.81 | 2.50 | 1.68 |
| 11 | 1.07 | Tl 88% | 3.21 | 2.96 | 3.42 | 3.20 |
| 12 | 1.10 | Tl 71% | 1.40 | 2.06 | 1.42 | 1.63 |
| 13 | 1.16 | Tl 89% | 2.25 | 1.14 | 2.82 | 2.07 |
| 14 | 1.19 | Tl 66% | 2.16 | 3.53 | 0.71 | 2.13 |
| 15 | 1.23 | Tl 77% | 2.17 | 1.14 | 3.86 | 2.39 |
| 16 | 1.25 | Tl 87% | 1.85 | 1.45 | 2.86 | 2.05 |
| 17 | 1.36 | Tl 89% | 1.82 | 3.69 | 2.79 | 2.77 |
| 18 | 1.44 | Tl 84% | 1.90 | 1.90 | 2.88 | 2.23 |
| 19 | 1.49 | Tl 69% | 2.55 | 4.15 | 3.17 | 3.29 |
| 20 | 1.54 | Tl 61% | 1.84 | 2.47 | 3.29 | 2.53 |
| 21 | 1.57 | Tl 78% | 2.69 | 1.85 | 2.25 | 2.26 |
| 22 | 1.65 | Tl 88% | 1.99 | 0.53 | 2.62 | 1.71 |
| 23 | 1.72 | Tl 51% | 4.34 | −1.06 | 0.46 | 1.25 |
| 24 | 1.87 | Tl 90% | 2.27 | 2.22 | 2.57 | 2.35 |
| 25 | 1.97 | F 47% | 1.95 | 1.18 | 0.72 | 1.28 |
| 26 | 2.06 | Tl 68% | 1.26 | 1.32 | 1.24 | 1.28 |
| 27 | 2.11 | Tl 44% | 1.29 | 1.66 | 1.98 | 1.64 |
| 28 | 2.29 | Tl 55% | 1.01 | 1.59 | 3.09 | 1.90 |
| 29 | 2.39 | Tl 50% | 1.53 | 0.69 | 1.93 | 1.38 |
| 30 | 2.41 | F 52% | 2.28 | 1.48 | 1.59 | 1.78 |
| 31 | 2.53 | F 55% | 1.74 | 0.12 | 2.18 | 1.35 |
| 32 | 2.61 | F 84% | 2.31 | 0.58 | 1.99 | 1.63 |
| 33 | 2.77 | F 50% | 1.39 | 0.16 | 2.51 | 1.35 |
| 34 | 2.80 | F 50% | 3.54 | 1.43 | 1.94 | 2.30 |
| 35 | 2.85 | F 55% | 2.05 | 0.99 | 0.89 | 1.31 |
| 36 | 3.12 | F 81% | 1.18 | 1.31 | 0.50 | 1.00 |
| 37 | 3.24 | F 61% | 0.81 | 1.95 | 1.16 | 1.30 |
| 38 | 3.32 | F 76% | 1.18 | 1.56 | 1.48 | 1.41 |
| 39 | 3.47 | F 59% | 0.39 | 0.80 | 0.45 | 0.55 |
| 40 | 3.59 | F 96% | 2.88 | 1.14 | 1.41 | 1.81 |
| 41 | 3.60 | F 51% | 1.67 | 0.92 | 1.84 | 1.48 |
| 42 | 3.77 | F 43% | 0.59 | 0.68 | 0.90 | 0.72 |
| 43 | 3.89 | F 59% | 1.11 | 0.64 | 0.51 | 0.76 |
| 44 | 4.13 | F 51% | 0.14 | 0.98 | 1.18 | 0.77 |
| 45 | 4.17 | F 67% | 0.61 | 0.88 | 0.54 | 0.68 |
| 46 | 4.47 | F 80% | −0.18 | 0.35 | 0.09 | 0.09 |
| 47 | 4.68 | Rh 50% | 0.58 | 1.51 | 0.96 | 1.02 |
| 48 | 4.73 | F 63% | 1.14 | 0.79 | 1.32 | 1.09 |
| 49 | 4.77 | F 58% | 0.22 | 1.01 | 1.55 | 0.93 |
| 50 | 4.85 | F 71% | 1.59 | 2.34 | 1.78 | 1.90 |
| 51 | 4.97 | F 50% | 0.60 | 0.67 | 0.97 | 0.75 |
| 52 | 5.28 | F 52% | 0.83 | 0.53 | 0.62 | 0.66 |
| 53 | 5.29 | F 64% | 0.26 | 0.51 | −0.22 | 0.18 |
| 54 | 5.49 | F 77% | 0.27 | 1.37 | 0.81 | 0.82 |
| 55 | 5.64 | F 76% | 0.50 | 1.15 | 0.62 | 0.76 |
| 56 | 5.70 | F 64% | 0.46 | 1.51 | 1.54 | 1.17 |
| 57 | 5.93 | F 93% | 1.23 | 0.42 | 0.70 | 0.78 |
| 58 | 6.11 | Rh 62% | 1.49 | 0.86 | 0.53 | 0.96 |
| 59 | 6.14 | F 41% | 0.74 | 1.17 | 0.88 | 0.93 |
| 60 | 6.17 | F 76% | 0.12 | 0.72 | 0.82 | 0.55 |
| 61 | 6.31 | F 76% | 0.78 | 0.66 | 0.88 | 0.77 |
| 62 | 6.59 | F 53% | 0.82 | 0.55 | 0.25 | 0.54 |
| 63 | 6.77 | F 71% | 0.57 | 0.35 | 0.37 | 0.43 |
| 64 | 7.03 | F 65% | 0.63 | 0.59 | 0.55 | 0.59 |
| 65 | 7.06 | F 60% | 0.57 | 1.16 | 0.77 | 0.83 |
| 66 | 7.16 | F 53% | 0.82 | 0.83 | 0.53 | 0.72 |
| 67 | 7.23 | F 68% | 0.00 | 1.78 | 1.10 | 0.96 |
| 68 | 7.30 | F 68% | 0.52 | −0.03 | 0.16 | 0.21 |
| 69 | 7.38 | F 99% | 0.30 | 0.25 | 0.10 | 0.22 |
| 70 | 7.39 | F 58% | 0.15 | −0.05 | −0.07 | 0.01 |
| 71 | 7.48 | F 88% | 0.29 | 0.49 | 0.37 | 0.38 |
| 72 | 7.74 | F 94% | 0.36 | 0.67 | 0.86 | 0.63 |
| 73 | 7.80 | F 99% | 0.41 | 0.16 | 0.35 | 0.31 |
| 74 | 7.91 | F 70% | 0.17 | 0.00 | −0.17 | 0.00 |
| 75 | 7.93 | F 99% | 0.30 | 0.60 | 0.58 | 0.49 |
| 76 | 7.95 | F 56% | 0.02 | 0.17 | 0.15 | 0.11 |
| 77 | 8.13 | F 54% | 0.15 | 0.05 | 0.06 | 0.09 |
| 78 | 8.26 | F 99% | 0.42 | 0.31 | 0.41 | 0.38 |
| 79 | 8.32 | F 64% | 0.15 | 0.08 | 0.42 | 0.22 |
| 80 | 8.48 | F 59% | 0.17 | 0.10 | 0.38 | 0.22 |
| 81 | 8.52 | F 61% | 0.28 | 0.59 | 0.56 | 0.47 |
| 82 | 8.53 | F 94% | 0.28 | 0.59 | 0.56 | 0.47 |
| 83 | 8.90 | F 71% | 0.18 | 0.27 | 0.62 | 0.36 |
| 84 | 8.99 | F 65% | 0.21 | 0.76 | 0.45 | 0.47 |
| 85 | 9.09 | F 97% | 1.03 | 0.96 | 0.66 | 0.88 |
| 86 | 9.41 | F 88% | 0.14 | 0.86 | 1.01 | 0.67 |
| 87 | 9.49 | F 58% | 0.36 | 1.59 | 0.98 | 0.98 |
| 88 | 9.69 | F 94% | 0.17 | 0.59 | 0.95 | 0.57 |
| 89 | 9.83 | F 98% | 0.43 | 0.94 | 1.00 | 0.79 |
| 90 | 10.14 | F 98% | 0.37 | 0.49 | 0.52 | 0.46 |
| 91 | 10.47 | F 82% | 0.02 | 1.27 | 0.96 | 0.75 |
| 92 | 10.57 | F 97% | 0.25 | 0.75 | 1.20 | 0.73 |
| 93 | 10.90 | F 91% | 0.17 | 1.00 | 0.70 | 0.63 |
| 94 | 11.04 | F 75% | 0.11 | 0.91 | 0.92 | 0.65 |
| 95 | 11.26 | F 61% | 0.06 | 0.67 | 1.33 | 0.69 |
| 96 | 11.39 | F 96% | 0.56 | 1.12 | 0.99 | 0.89 |
| 97 | 11.57 | F 99% | 0.89 | 0.62 | 0.81 | 0.77 |
| 98 | 11.67 | F 78% | 0.17 | 0.87 | 1.37 | 0.80 |
| 99 | 11.72 | F 90% | 0.43 | 0.99 | 0.77 | 0.73 |
| 100 | 11.94 | F 73% | 0.36 | 1.10 | 1.19 | 0.88 |
| 101 | 12.60 | F 57% | 0.04 | 1.05 | 1.40 | 0.83 |
| 102 | 13.09 | F 93% | 0.67 | 0.44 | 0.71 | 0.61 |
| 103 | 13.43 | F 98% | 0.51 | 0.30 | 0.51 | 0.44 |
| 104 | 13.58 | F 72% | 0.52 | 0.26 | 0.41 | 0.39 |
| 105 | 13.83 | F 76% | 0.01 | 0.29 | 0.20 | 0.16 |
| 106 | 14.33 | F 83% | 0.08 | 0.94 | 1.70 | 0.91 |
| 107 | 14.58 | F 99% | 0.09 | 1.07 | 1.65 | 0.94 |
| 108 | 14.68 | F 75% | 0.99 | 0.75 | 0.75 | 0.83 |
| 109 | 14.86 | F 84% | −0.01 | 1.12 | 1.64 | 0.92 |
| 110 | 15.17 | F 83% | 0.73 | 1.51 | 1.25 | 1.16 |
| 111 | 15.55 | F 73% | 0.57 | 0.22 | 0.64 | 0.48 |
| 112 | 15.72 | F 76% | 0.56 | 0.04 | 0.46 | 0.35 |
| 113 | 15.94 | F 82% | 0.40 | 0.51 | 0.78 | 0.56 |
| 114 | 16.07 | F 99% | 0.55 | 0.48 | 0.66 | 0.57 |
| 115 | 16.23 | F 76% | 0.67 | 0.08 | 0.05 | 0.27 |
| 116 | 16.41 | F 99% | 0.37 | 0.78 | 0.62 | 0.59 |
| 117 | 16.77 | F 86% | 0.01 | 1.20 | 1.86 | 1.02 |
| 118 | 17.29 | F 88% | −0.05 | 1.29 | 1.62 | 0.95 |
| 119 | 18.05 | F 99% | 0.01 | 0.54 | 1.20 | 0.59 |
| 120 | 18.14 | F 95% | 0.08 | 0.83 | 0.96 | 0.62 |

Over the whole mesh, with the branches numbered by frequency at each wave vector:

| Branch | Range (THz) | Mean γ | Its standard deviation | Heat capacity at 300 K (k) | Mostly |
| --- | --- | --- | --- | --- | --- |
| 1 | 0.13 to 0.52 | 1.53 | 4.15 | 1.000 | Tl 84% |
| 2 | 0.20 to 0.60 | 3.41 | 1.54 | 0.999 | Tl 89% |
| 3 | 0.35 to 0.75 | 3.26 | 0.90 | 0.999 | Tl 88% |
| 4 | 0.49 to 0.83 | 2.68 | 0.86 | 0.999 | Tl 87% |
| 5 | 0.64 to 0.88 | 2.33 | 0.75 | 0.999 | Tl 89% |
| 6 | 0.72 to 0.98 | 2.47 | 0.83 | 0.998 | Tl 85% |
| 7 | 0.81 to 1.05 | 2.37 | 0.64 | 0.998 | Tl 85% |
| 8 | 0.87 to 1.07 | 2.52 | 0.61 | 0.998 | Tl 87% |
| 9 | 0.92 to 1.12 | 2.57 | 0.52 | 0.998 | Tl 87% |
| 10 | 0.98 to 1.18 | 2.63 | 0.52 | 0.997 | Tl 88% |
| 11 | 1.04 to 1.21 | 2.67 | 0.46 | 0.997 | Tl 88% |
| 12 | 1.10 to 1.25 | 2.29 | 0.51 | 0.997 | Tl 84% |
| 13 | 1.14 to 1.30 | 2.21 | 0.43 | 0.997 | Tl 84% |
| 14 | 1.19 to 1.34 | 2.04 | 0.43 | 0.996 | Tl 82% |
| 15 | 1.23 to 1.48 | 1.72 | 0.42 | 0.996 | Tl 75% |
| 16 | 1.30 to 1.51 | 1.70 | 0.46 | 0.996 | Tl 75% |
| 17 | 1.35 to 1.62 | 1.77 | 0.50 | 0.995 | Tl 73% |
| 18 | 1.43 to 1.69 | 1.75 | 0.42 | 0.995 | Tl 72% |
| 19 | 1.47 to 1.74 | 1.75 | 0.50 | 0.995 | Tl 69% |
| 20 | 1.53 to 1.80 | 1.82 | 0.43 | 0.994 | Tl 69% |
| 21 | 1.56 to 1.87 | 1.68 | 0.46 | 0.994 | Tl 71% |
| 22 | 1.63 to 1.95 | 1.73 | 0.54 | 0.993 | Tl 69% |
| 23 | 1.70 to 2.00 | 1.65 | 0.37 | 0.993 | Tl 65% |
| 24 | 1.80 to 2.04 | 1.63 | 0.28 | 0.992 | Tl 66% |
| 25 | 1.92 to 2.13 | 1.56 | 0.25 | 0.991 | Tl 62% |
| 26 | 1.98 to 2.30 | 1.49 | 0.25 | 0.991 | Tl 44% |
| 27 | 2.11 to 2.35 | 1.45 | 0.26 | 0.990 | F 38% |
| 28 | 2.21 to 2.42 | 1.45 | 0.34 | 0.989 | F 49% |
| 29 | 2.28 to 2.53 | 1.58 | 0.30 | 0.988 | F 57% |
| 30 | 2.41 to 2.56 | 1.54 | 0.32 | 0.987 | F 59% |
| 31 | 2.44 to 2.70 | 1.45 | 0.27 | 0.986 | F 58% |
| 32 | 2.48 to 2.84 | 1.58 | 0.29 | 0.985 | F 54% |
| 33 | 2.61 to 2.90 | 1.61 | 0.29 | 0.984 | F 54% |
| 34 | 2.71 to 3.01 | 1.65 | 0.35 | 0.983 | F 55% |
| 35 | 2.79 to 3.13 | 1.66 | 0.40 | 0.981 | F 57% |
| 36 | 3.00 to 3.24 | 1.32 | 0.23 | 0.980 | F 62% |
| 37 | 3.11 to 3.29 | 1.32 | 0.21 | 0.979 | F 62% |
| 38 | 3.18 to 3.40 | 1.27 | 0.22 | 0.977 | F 61% |
| 39 | 3.30 to 3.50 | 1.14 | 0.23 | 0.975 | F 64% |
| 40 | 3.40 to 3.70 | 1.18 | 0.26 | 0.974 | F 63% |
| 41 | 3.54 to 3.80 | 1.36 | 0.30 | 0.972 | F 69% |
| 42 | 3.70 to 3.91 | 1.10 | 0.38 | 0.970 | F 61% |
| 43 | 3.80 to 4.04 | 0.93 | 0.19 | 0.968 | F 53% |
| 44 | 3.92 to 4.21 | 0.89 | 0.22 | 0.965 | F 54% |
| 45 | 4.09 to 4.37 | 0.90 | 0.27 | 0.963 | F 58% |
| 46 | 4.26 to 4.55 | 0.77 | 0.22 | 0.960 | F 57% |
| 47 | 4.40 to 4.68 | 0.81 | 0.18 | 0.957 | F 57% |
| 48 | 4.52 to 4.76 | 0.69 | 0.18 | 0.955 | F 60% |
| 49 | 4.73 to 4.95 | 0.80 | 0.20 | 0.952 | F 69% |
| 50 | 4.81 to 5.09 | 1.09 | 0.35 | 0.950 | F 66% |
| 51 | 4.96 to 5.25 | 0.77 | 0.24 | 0.947 | F 58% |
| 52 | 5.12 to 5.35 | 0.58 | 0.23 | 0.943 | F 57% |
| 53 | 5.25 to 5.59 | 0.74 | 0.34 | 0.940 | F 63% |
| 54 | 5.50 to 5.73 | 0.76 | 0.17 | 0.936 | F 76% |
| 55 | 5.57 to 5.77 | 0.78 | 0.22 | 0.934 | F 77% |
| 56 | 5.67 to 5.89 | 0.90 | 0.11 | 0.932 | F 71% |
| 57 | 5.78 to 6.02 | 0.93 | 0.18 | 0.928 | F 75% |
| 58 | 5.93 to 6.12 | 1.03 | 0.23 | 0.926 | F 75% |
| 59 | 6.06 to 6.36 | 0.83 | 0.09 | 0.922 | F 66% |
| 60 | 6.16 to 6.60 | 0.89 | 0.13 | 0.917 | F 53% |
| 61 | 6.31 to 6.67 | 0.83 | 0.06 | 0.915 | F 46% |
| 62 | 6.56 to 6.81 | 0.70 | 0.13 | 0.910 | F 57% |
| 63 | 6.66 to 6.89 | 0.41 | 0.14 | 0.907 | F 71% |
| 64 | 6.83 to 7.05 | 0.53 | 0.13 | 0.903 | F 66% |
| 65 | 6.94 to 7.12 | 0.62 | 0.15 | 0.901 | F 61% |
| 66 | 7.04 to 7.23 | 0.77 | 0.17 | 0.899 | F 62% |
| 67 | 7.21 to 7.41 | 0.63 | 0.23 | 0.893 | F 69% |
| 68 | 7.30 to 7.47 | 0.35 | 0.15 | 0.891 | F 78% |
| 69 | 7.38 to 7.55 | 0.38 | 0.20 | 0.889 | F 75% |
| 70 | 7.40 to 7.63 | 0.37 | 0.21 | 0.888 | F 73% |
| 71 | 7.45 to 7.77 | 0.22 | 0.10 | 0.885 | F 84% |
| 72 | 7.63 to 7.86 | 0.24 | 0.14 | 0.881 | F 82% |
| 73 | 7.76 to 7.99 | 0.28 | 0.09 | 0.878 | F 83% |
| 74 | 7.83 to 8.02 | 0.28 | 0.12 | 0.876 | F 76% |
| 75 | 7.93 to 8.13 | 0.22 | 0.13 | 0.873 | F 70% |
| 76 | 7.96 to 8.19 | 0.24 | 0.11 | 0.871 | F 72% |
| 77 | 8.08 to 8.29 | 0.24 | 0.12 | 0.869 | F 73% |
| 78 | 8.20 to 8.36 | 0.31 | 0.09 | 0.866 | F 79% |
| 79 | 8.26 to 8.45 | 0.36 | 0.10 | 0.863 | F 76% |
| 80 | 8.40 to 8.52 | 0.43 | 0.09 | 0.860 | F 79% |
| 81 | 8.47 to 8.62 | 0.41 | 0.10 | 0.858 | F 79% |
| 82 | 8.54 to 8.77 | 0.47 | 0.09 | 0.855 | F 80% |
| 83 | 8.61 to 8.91 | 0.49 | 0.10 | 0.851 | F 79% |
| 84 | 8.76 to 9.07 | 0.55 | 0.15 | 0.847 | F 80% |
| 85 | 8.95 to 9.32 | 0.85 | 0.07 | 0.839 | F 80% |
| 86 | 9.31 to 9.69 | 0.73 | 0.06 | 0.826 | F 85% |
| 87 | 9.46 to 9.81 | 0.66 | 0.10 | 0.822 | F 86% |
| 88 | 9.69 to 10.03 | 0.76 | 0.09 | 0.816 | F 86% |
| 89 | 9.84 to 10.23 | 0.69 | 0.13 | 0.810 | F 91% |
| 90 | 10.14 to 10.37 | 0.56 | 0.09 | 0.804 | F 89% |
| 91 | 10.43 to 10.63 | 0.70 | 0.02 | 0.794 | F 90% |
| 92 | 10.51 to 10.79 | 0.70 | 0.07 | 0.788 | F 88% |
| 93 | 10.75 to 11.05 | 0.68 | 0.07 | 0.781 | F 83% |
| 94 | 10.95 to 11.17 | 0.66 | 0.07 | 0.776 | F 82% |
| 95 | 11.08 to 11.28 | 0.65 | 0.05 | 0.771 | F 76% |
| 96 | 11.16 to 11.45 | 0.71 | 0.06 | 0.767 | F 80% |
| 97 | 11.36 to 11.57 | 0.81 | 0.05 | 0.761 | F 92% |
| 98 | 11.57 to 11.81 | 0.85 | 0.03 | 0.753 | F 88% |
| 99 | 11.70 to 11.95 | 0.87 | 0.05 | 0.748 | F 84% |
| 100 | 11.94 to 12.35 | 0.84 | 0.03 | 0.739 | F 74% |
| 101 | 12.02 to 12.59 | 0.81 | 0.03 | 0.730 | F 60% |
| 102 | 12.89 to 13.11 | 0.63 | 0.02 | 0.705 | F 92% |
| 103 | 13.13 to 13.43 | 0.50 | 0.02 | 0.696 | F 95% |
| 104 | 13.41 to 13.78 | 0.35 | 0.02 | 0.686 | F 76% |
| 105 | 13.68 to 13.95 | 0.15 | 0.02 | 0.677 | F 75% |
| 106 | 14.33 to 14.51 | 0.88 | 0.02 | 0.654 | F 84% |
| 107 | 14.54 to 14.62 | 0.93 | 0.03 | 0.648 | F 90% |
| 108 | 14.60 to 14.78 | 0.83 | 0.02 | 0.644 | F 78% |
| 109 | 14.84 to 15.16 | 0.96 | 0.08 | 0.632 | F 85% |
| 110 | 15.15 to 15.52 | 1.07 | 0.11 | 0.623 | F 82% |
| 111 | 15.39 to 15.61 | 0.63 | 0.13 | 0.613 | F 77% |
| 112 | 15.55 to 15.81 | 0.70 | 0.21 | 0.607 | F 82% |
| 113 | 15.79 to 15.96 | 0.34 | 0.20 | 0.600 | F 76% |
| 114 | 16.03 to 16.09 | 0.57 | 0.01 | 0.593 | F 99% |
| 115 | 16.15 to 16.32 | 0.28 | 0.22 | 0.586 | F 84% |
| 116 | 16.32 to 16.49 | 0.33 | 0.26 | 0.581 | F 87% |
| 117 | 16.76 to 17.01 | 1.02 | 0.01 | 0.564 | F 87% |
| 118 | 16.99 to 17.30 | 0.97 | 0.01 | 0.553 | F 88% |
| 119 | 17.99 to 18.08 | 0.58 | 0.01 | 0.522 | F 98% |
| 120 | 18.05 to 18.21 | 0.63 | 0.01 | 0.519 | F 95% |

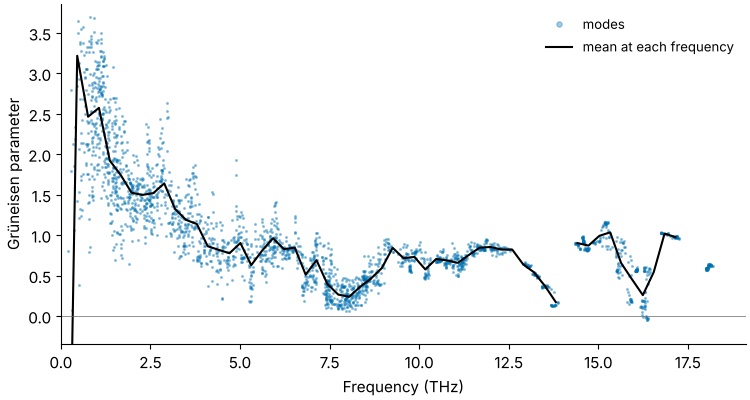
The volume Grüneisen parameters of 2,500 modes of S6 picked at random from the mesh, of which 23 lie outside the plot. A positive one softens as the crystal swells. Modes with a negative one hold 0.4% of the heat capacity at 300 K.

#### Expansion to first order

Warming at a fixed cell builds up a thermal pressure, positive in compression, whose slope with temperature is Σ c·γᵢ/V over the modes, where c is a mode's heat capacity. Letting the cell yield turns that into α = S·Σ c·γ/V. At 300 K, Cv = 2.6187 k per atom and V = 15.874 Å³ per atom, so Cv/V = 2.2776 MPa/K.

| Direction | γ, weighted by heat capacity | Thermal pressure's slope (MPa/K) | α (10⁻⁶/K) |
| --- | --- | --- | --- |
| xx | 1.087 | 2.476 | 27.72 |
| yy | 1.205 | 2.745 | 30.79 |
| zz | 1.088 | 2.477 | 0.78 |
| yz | 0.020 | 0.044 | −0.51 |
| xz | 0.139 | 0.317 | 39.51 |
| xy | −0.108 | −0.246 | −22.09 |

The first three add up to a volume coefficient of 59.3×10⁻⁶/K, and the shears are engineering strains. The tensor's principal values are −10.3, 24.4, 45.2×10⁻⁶/K. Zero-point motion alone swells the static cell by 0.66% in volume. The heat capacity at constant pressure adds T·V·α·C·α, which is 0.0597 k per atom at 300 K.

| T (K) | γ = αBV/Cv | α along a (10⁻⁶/K) | along b | along c | α volume | Volume over the static one (%) | Cp (J/(K mol of atoms)) |
| --- | --- | --- | --- | --- | --- | --- | --- |
| 30 | 2.173 | 13.42 | 22.49 | −10.74 | 24.33 | 0.699 | 4.645 |
| 40 | 2.021 | 16.46 | 23.39 | −9.06 | 29.79 | 0.726 | 6.120 |
| 50 | 1.895 | 18.72 | 24.09 | −7.70 | 33.90 | 0.758 | 7.436 |
| 75 | 1.647 | 22.32 | 25.57 | −5.12 | 41.01 | 0.852 | 10.375 |
| 100 | 1.479 | 24.31 | 26.83 | −3.21 | 45.77 | 0.961 | 12.913 |
| 125 | 1.368 | 25.50 | 27.90 | −1.74 | 49.25 | 1.080 | 15.047 |
| 150 | 1.293 | 26.24 | 28.78 | −0.59 | 51.89 | 1.207 | 16.803 |
| 200 | 1.204 | 27.07 | 30.07 | 1.02 | 55.54 | 1.476 | 19.391 |
| 250 | 1.155 | 27.49 | 30.91 | 2.04 | 57.82 | 1.760 | 21.104 |
| 300 | 1.127 | 27.72 | 31.47 | 2.70 | 59.30 | 2.053 | 22.269 |
| 350 | 1.109 | 27.87 | 31.85 | 3.15 | 60.29 | 2.352 | 23.095 |
| 400 | 1.097 | 27.96 | 32.11 | 3.46 | 60.99 | 2.655 | 23.704 |
| 450 | 1.088 | 28.02 | 32.31 | 3.68 | 61.49 | 2.961 | 24.172 |
| 500 | 1.082 | 28.07 | 32.45 | 3.85 | 61.86 | 3.270 | 24.545 |
| 600 | 1.074 | 28.13 | 32.65 | 4.08 | 62.36 | 3.891 | 25.111 |

Under 30 K the mesh is too coarse for the few modes that count. By 700 K the strain from warming has passed 1.7% in the mean or 3% in one direction, and a theory of first order gives no value.

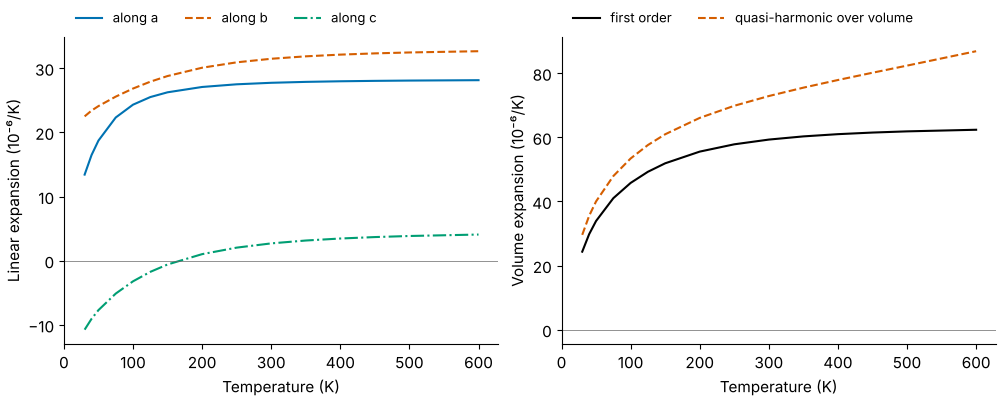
The coefficients of thermal expansion of S6, along the conventional cell's axes to first order (left) and of its volume (right). The first-order curves end before the strain from warming passes 1.7% in the mean or 3% in one direction. The quasi-harmonic curve ends where its least free energy leaves the volumes in the fit, or at 1,000 K.

#### The quasi-harmonic approximation over volume

At each of these volumes the cell's shape and the atoms were relaxed in the static potential, and the phonons were calculated again. Energies are in meV per atom, the static one being measured from the static minimum.

| Change (%) | Volume (Å³/atom) | Static energy | Static pressure (GPa) | Lowest mode (THz) | Mean (THz) | Phonons' free energy at 0 K | 300 K | 600 K | 900 K | In the fit |
| --- | --- | --- | --- | --- | --- | --- | --- | --- | --- | --- |
| −3.5 | 15.319 | 2.81 | 1.672 | 0.14 | 7.145 | 44.32 | −8.80 | −134.09 | −298.04 | yes |
| −2.0 | 15.557 | 0.89 | 0.915 | 0.14 | 7.068 | 43.85 | −10.28 | −136.90 | −302.21 | yes |
| −1.0 | 15.715 | 0.22 | 0.447 | 0.13 | 7.020 | 43.55 | −11.21 | −138.66 | −304.82 | yes |
| 0.0 | 15.874 | 0.00 | 0.000 | 0.13 | 6.972 | 43.25 | −12.15 | −140.44 | −307.47 | yes |
| 1.0 | 16.033 | 0.21 | −0.422 | 0.13 | 6.927 | 42.97 | −12.98 | −142.00 | −309.78 | yes |
| 2.0 | 16.192 | 0.83 | −0.821 | 0.13 | 6.880 | 42.68 | −14.04 | −144.04 | −312.81 | yes |
| 3.5 | 16.430 | 2.46 | −1.368 | 0.11 | 6.812 | 42.26 | −15.52 | −146.86 | −317.01 | yes |
| 5.0 | 16.668 | 4.87 | −1.866 | 0.08 | 6.749 | 41.87 | −16.85 | −149.39 | −320.75 | yes |
| 7.0 | 16.985 | 9.07 | −2.362 | 0.16i | 6.686 | 41.47 | −17.50 | −150.38 | −322.03 | no |
| 9.5 | 17.382 | 15.58 | −2.883 | 0.04i | 6.615 | 41.03 | −18.83 | −153.05 | −326.15 | no |

Modes that are imaginary or under 0.1 THz are left out of the sums, and take their entropy with them. So the fit uses the longest run of volumes round the static one in which a real lowest mode keeps a third of its frequency, the share that is left out changes by under 0.05%, the cell relaxed, and the results lie on smooth curves.

The static energy is fitted by a third-order Birch–Murnaghan curve, which gives the calculated pressures within 0.01 GPa, and the phonons' free energy by a parabola, which misses it at 300 K by at most 0.108 meV per atom. Their sum F is least at the equilibrium volume. There B = V·∂²F/∂V², α = (∂s/∂V)/B with s the entropy, and Cp = Cv + T·V·B·α².

| T (K) | Volume (Å³/atom) | B (GPa) | α volume (10⁻⁶/K) | The same to first order | Cp (J/(K mol of atoms)) |
| --- | --- | --- | --- | --- | --- |
| 0 | 15.9831 | 42.5 | 0.0 | 0.0 | 0.000 |
| 50 | 16.0017 | 42.0 | 40.0 | 33.9 | 7.497 |
| 75 | 16.0192 | 41.7 | 47.9 | 41.0 | 10.441 |
| 100 | 16.0395 | 41.4 | 53.4 | 45.8 | 12.988 |
| 125 | 16.0621 | 41.0 | 57.6 | 49.2 | 15.133 |
| 150 | 16.0857 | 40.7 | 61.0 | 51.9 | 16.900 |
| 200 | 16.1370 | 40.0 | 66.1 | 55.5 | 19.511 |
| 250 | 16.1919 | 39.3 | 69.8 | 57.8 | 21.248 |
| 300 | 16.2500 | 38.5 | 72.9 | 59.3 | 22.442 |
| 350 | 16.3104 | 37.8 | 75.5 | 60.3 | 23.302 |
| 400 | 16.3731 | 37.0 | 77.9 | 61.0 | 23.953 |
| 450 | 16.4379 | 36.2 | 80.1 | 61.5 | 24.470 |
| 500 | 16.5047 | 35.5 | 82.4 | 61.9 | 24.900 |
| 600 | 16.6450 | 33.9 | 86.9 | 62.4 | 25.609 |

By 700 K the least free energy has left the volumes in the fit, and no value is given.

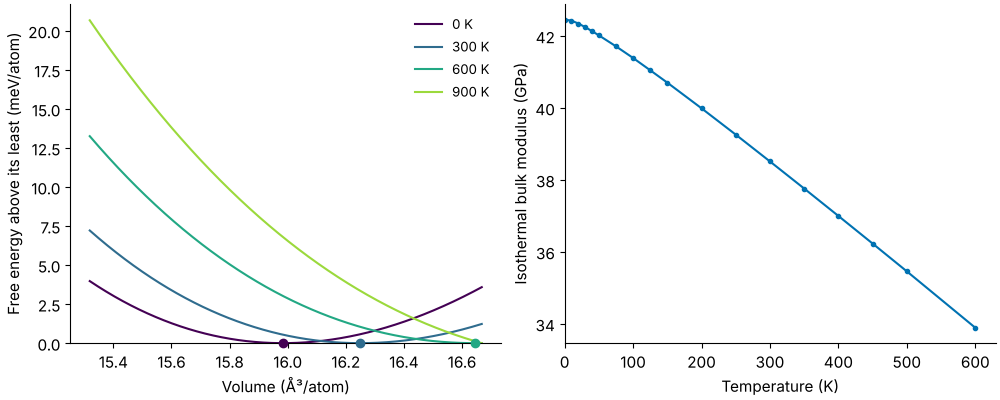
The fitted quasi-harmonic free energy of S6 against volume, each curve measured from its own lowest value, with a dot on each minimum that lies inside the range (left). The bulk modulus is the curvature at the minimum (right).

#### Error bars

The first-order calculation was repeated with a supercell of 1120 atoms, a mesh of 8×4×4 and strains of ±1.0%. Its lowest mode is 0.14 THz. At 300 K the two runs give the following.

| Run | α along a (10⁻⁶/K) | along b | along c | α volume | γ = αBV/Cv | Static B (GPa) | Cp (J/(K mol of atoms)) | Entropy (J/(K mol of atoms)) |
| --- | --- | --- | --- | --- | --- | --- | --- | --- |
| Main | 27.72 | 31.47 | 2.70 | 59.30 | 1.13 | 43.28 | 22.27 | 32.46 |
| Repeated | 27.83 | 29.41 | 5.65 | 61.11 | 1.16 | 43.37 | 22.33 | 32.47 |

The fit over volume was repeated without an outer volume.

| Fit | B (GPa) | α volume (10⁻⁶/K) |
| --- | --- | --- |
| All volumes | 38.51 | 72.88 |
| Without the smallest | 37.83 | 74.36 |
| Without the largest | 38.08 | 75.52 |

| Value | Source | Arithmetic | Change |
| --- | --- | --- | --- |
| Volume expansion, first order (10⁻⁶/K) | supercell, mesh and strain | 61.11 − 59.30 | 1.81 |
| Volume expansion, first order (10⁻⁶/K) | the two theories | 72.88 − 59.30 | 13.58 |
| Volume expansion, quasi-harmonic over volume (10⁻⁶/K) | the two theories | 59.30 − 72.88 | −13.58 |
| Volume expansion, quasi-harmonic over volume (10⁻⁶/K) | the fit's range | 75.52 − 72.88 | 2.64 |
| Grüneisen parameter, αBV/Cv | supercell, mesh and strain | 1.16 − 1.13 | 0.03 |
| Grüneisen parameter, αBV/Cv | the two theories | 13.58 × 0.0190, which is BV/Cv in 10⁶ K | 0.26 |
| Cp (J/(K mol of atoms)) | supercell, mesh and strain | 22.33 − 22.27 | 0.06 |
| Cp (J/(K mol of atoms)) | the expansion's bar | 2 × 13.70/79.86 × 0.50, which is Cp − Cv; 79.86 is the sum of the principal expansions without their signs | 0.17 |
| Vibrational entropy (J/(K mol of atoms)) | supercell, mesh and strain | 32.47 − 32.46 | 0.01 |
| Static bulk modulus (GPa) | supercell, mesh and strain | 43.37 − 43.28 | 0.09 |
| Bulk modulus, quasi-harmonic over volume (GPa) | the fit's range | 37.83 − 38.51 | −0.68 |

A value's bar is the root of the sum of the squares of its changes, and at least one in the last place that is printed.

### The polymorph's values

| At 300 K | Value | Error bar | The bar covers |
| --- | --- | --- | --- |
| Volume expansion, first order (10⁻⁶/K) | 59.3 | ±13.7 | supercell, mesh and strain; the two theories |
| Volume expansion, quasi-harmonic over volume (10⁻⁶/K) | 72.9 | ±13.8 | the two theories; the fit's range |
| Grüneisen parameter, αBV/Cv | 1.13 | ±0.26 | supercell, mesh and strain; the two theories |
| Cp (J/(K mol of atoms)) | 22.27 | ±0.18 | supercell, mesh and strain; the expansion's bar |
| Vibrational entropy (J/(K mol of atoms)) | 32.46 | ±0.01 | supercell, mesh and strain |
| Static bulk modulus (GPa) | 43.3 | ±0.1 | supercell, mesh and strain |
| Bulk modulus, quasi-harmonic over volume (GPa) | 38.5 | ±0.7 | the fit's range |
| Cp (J/(g K)) | 0.320 | ±0.003 | supercell, mesh and strain; the expansion's bar |
| Debye temperature of the hot limit, from the mean square frequency (K) | 528 | not calculated | nothing |

The linear expansion of S6 at 300 K, to first order and in 10⁻⁶/K, is:

| Run | Along a | Along b | Along c | Least principal value | Middle | Greatest |
| --- | --- | --- | --- | --- | --- | --- |
| Main | 27.7 | 31.5 | 2.7 | −10.3 | 24.4 | 45.2 |
| Repeated with other settings | 27.8 | 29.4 | 5.6 | −15.7 | 29.1 | 47.7 |

As a test, six supercells were drawn from the harmonic phonons' own distribution of displacements, with zero-point motion. This is the rms force that the harmonic constants miss in them, as a share of the whole, at the first of 100, 300 and 600 K where it passes 40%. The test's supercell is smaller than the phonons', and has harmonic constants of its own. A large share need not shift an element's mean frequency much.

| T (K) | All atoms of S6 | F | Ga | Rh | Tl |
| --- | --- | --- | --- | --- | --- |
| 300 | 33% | 34% | 28% | 24% | 50% |
| 600 | 54% | 54% | 41% | 32% | 77% |

No bar covers anharmonicity beyond the quasi-harmonic level or the functional's error. In S6 54% of the rms force at 600 K isn't harmonic, so its values at that temperature and above are rough. For Tl in S6 50% of the rms force isn't harmonic at 300 K, so that element's motion is rough from there. No separate long-range electric term is added to the phonons, so the splitting of longitudinal from transverse optical modes is missing at Γ and rough near it. Values above room temperature assume that the phase survives.

## Inelastic neutron scattering of polymorph S6

The phonons here are calculated in the learned interatomic potential that was used for the structure search.

A neutron that creates a phonon loses that phonon's energy, so the scattering at each momentum transfer Q maps the spectrum. For one mode of angular frequency ω and eigenvector e, the strength is |Σ b·exp(−Q·U·Q/2)·(Q·e)/√m|²·(n + 1)·ħ/(2ω). Σ runs over the primitive cell's N atoms, b is the natural element's coherent scattering length in pymatgen's table, U the atom's mean square displacement, m its mass and n the mode's occupation. The dynamical matrix is taken at Q with the atoms' positions in its phases, so e already holds the phase factor through which the atoms interfere. S(Q, E) is the sum of the strengths in an energy bin, averaged over the directions of Q, and divided by N and by the bin's width. Modes under 0.1 THz are left out.

### Polymorph S6

The phonons are the learned potential's, from a supercell of 2520 atoms. In each of 40 shells of Q, 0.25 1/Å thick, 100 vectors were drawn at random. The table gives S(Q, E) in thousandths of fm² per meV and atom, averaged over ranges of Q in 1/Å. Empty rows are skipped. Below the optical modes the scattering comes from few of the vectors, and is the least sure. Warming fills the low modes, but its thermal factor also weakens every one-phonon line, so the warm spectrum can lie under the cold one at high energies.

| Energy (meV) | 20 K, Q 0 to 2 | 20 K, Q 2 to 4 | 20 K, Q 4 to 6 | 20 K, Q 6 to 8 | 20 K, Q 8 to 10 | 300 K, Q 2 to 10 |
| --- | --- | --- | --- | --- | --- | --- |
| 0.0 to 2.0 | 4.2 | 60.9 | 132.2 | 206.4 | 328.5 | 578.2 |
| 2.0 to 3.9 | 9.0 | 88.7 | 243.9 | 399.2 | 570.8 | 690.8 |
| 3.9 to 5.9 | 8.3 | 79.0 | 204.4 | 372.4 | 515.3 | 509.5 |
| 5.9 to 7.8 | 5.6 | 54.4 | 145.2 | 251.6 | 353.6 | 322.9 |
| 7.8 to 9.8 | 4.2 | 39.4 | 98.4 | 185.5 | 242.8 | 193.7 |
| 9.8 to 11.8 | 4.5 | 45.6 | 112.7 | 198.8 | 249.9 | 167.9 |
| 11.8 to 13.7 | 4.2 | 33.6 | 88.9 | 158.5 | 190.4 | 125.6 |
| 13.7 to 15.7 | 2.7 | 25.3 | 62.6 | 111.6 | 153.5 | 84.5 |
| 15.7 to 17.6 | 1.8 | 17.3 | 44.9 | 71.3 | 96.6 | 53.5 |
| 17.6 to 19.6 | 1.6 | 17.4 | 37.3 | 73.6 | 95.0 | 48.4 |
| 19.6 to 21.5 | 1.4 | 15.3 | 35.9 | 64.7 | 89.7 | 41.1 |
| 21.5 to 23.5 | 1.5 | 15.4 | 36.7 | 66.7 | 94.0 | 39.4 |
| 23.5 to 25.5 | 1.7 | 17.3 | 41.6 | 73.0 | 94.1 | 38.0 |
| 25.5 to 27.4 | 1.2 | 10.4 | 24.3 | 41.8 | 64.7 | 23.5 |
| 27.4 to 29.4 | 2.0 | 14.3 | 36.3 | 61.1 | 87.0 | 30.3 |
| 29.4 to 31.3 | 2.6 | 16.2 | 41.0 | 69.3 | 96.6 | 32.1 |
| 31.3 to 33.3 | 2.7 | 16.5 | 40.0 | 72.9 | 103.2 | 31.9 |
| 33.3 to 35.3 | 2.9 | 19.4 | 43.7 | 84.8 | 115.9 | 38.7 |
| 35.3 to 37.2 | 2.0 | 10.7 | 26.2 | 51.7 | 65.8 | 22.3 |
| 37.2 to 39.2 | 0.6 | 3.5 | 9.4 | 16.6 | 23.6 | 7.9 |
| 39.2 to 41.1 | 1.1 | 7.9 | 21.5 | 38.4 | 51.8 | 17.8 |
| 41.1 to 43.1 | 0.5 | 5.9 | 13.8 | 25.3 | 36.5 | 11.5 |
| 43.1 to 45.0 | 1.2 | 6.6 | 17.4 | 29.5 | 44.7 | 15.3 |
| 45.0 to 47.0 | 1.5 | 8.5 | 22.3 | 37.4 | 58.2 | 19.0 |
| 47.0 to 49.0 | 0.9 | 7.0 | 18.4 | 29.9 | 45.8 | 14.8 |
| 49.0 to 50.9 | 0.6 | 4.1 | 11.0 | 16.7 | 27.5 | 9.1 |
| 50.9 to 52.9 | 0.2 | 1.1 | 3.0 | 4.9 | 8.7 | 2.6 |
| 52.9 to 54.8 | 0.5 | 3.4 | 8.7 | 14.7 | 22.1 | 6.6 |
| 54.8 to 56.8 | 0.9 | 4.3 | 10.4 | 16.0 | 27.5 | 7.0 |
| 56.8 to 58.8 | 0.3 | 1.3 | 3.7 | 5.6 | 9.9 | 2.5 |
| 58.8 to 60.7 | 0.7 | 5.4 | 14.5 | 22.9 | 35.1 | 11.3 |
| 60.7 to 62.7 | 0.5 | 3.0 | 7.9 | 12.1 | 20.9 | 6.2 |
| 62.7 to 64.6 | 0.8 | 4.3 | 11.7 | 19.2 | 28.4 | 8.8 |
| 64.6 to 66.6 | 1.3 | 4.9 | 12.7 | 20.4 | 34.7 | 9.6 |
| 66.6 to 68.5 | 1.1 | 3.5 | 9.1 | 15.4 | 24.9 | 6.5 |
| 68.5 to 70.5 | 0.5 | 1.9 | 5.2 | 9.2 | 14.5 | 4.5 |
| 70.5 to 72.5 | 0.3 | 1.5 | 4.2 | 6.6 | 11.4 | 3.5 |
| 72.5 to 74.4 | 0.0 | 0.1 | 0.2 | 0.4 | 0.5 | 0.1 |
| 74.4 to 76.4 | 1.1 | 2.9 | 8.0 | 16.5 | 23.5 | 6.9 |

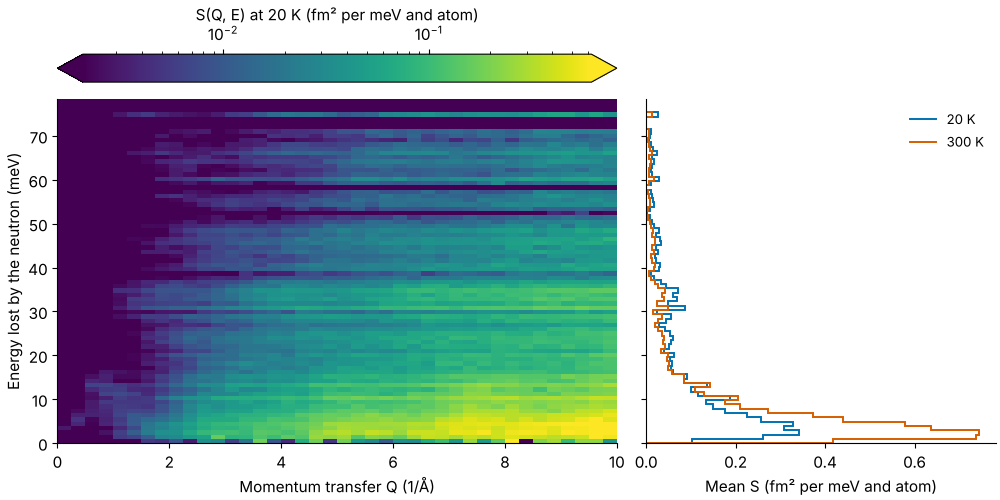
The coherent one-phonon scattering by a powder of S6 at 20 K (left, on a logarithmic scale), and its mean over Q from 2 to 10 1/Å at two temperatures (right). The speckle comes from sampling 100 vectors in each shell of Q.

These are the peaks of the mean spectrum at 20 K. A peak is a bin, 0.98 meV wide, that stands over three combined standard errors above the dip between it and any higher one. The search starts after the first bin that lies wholly above 0.1 THz, and at most the ten highest are listed.

| Energy (meV) | THz | S (fm² per meV and atom) | Standard error of S over ten batches of directions |
| --- | --- | --- | --- |
| 2.4 | 0.59 | 0.3426 | ±0.0060 |
| 10.3 | 2.49 | 0.1878 | ±0.0038 |
| 13.2 | 3.20 | 0.1359 | ±0.0028 |
| 15.2 | 3.67 | 0.0914 | ±0.0011 |
| 20.1 | 4.85 | 0.0627 | ±0.0009 |
| 24.0 | 5.80 | 0.0589 | ±0.0010 |
| 28.9 | 6.99 | 0.0557 | ±0.0009 |
| 30.8 | 7.46 | 0.0867 | ±0.0013 |
| 32.8 | 7.93 | 0.0679 | ±0.0010 |
| 34.8 | 8.41 | 0.0719 | ±0.0011 |

### Limits

As a test, six supercells were drawn from the harmonic phonons' own distribution of displacements, with zero-point motion. This is the rms force that the harmonic constants miss in them, as a share of the whole, at the first of 100, 300 and 600 K where it passes 40%. The test's supercell is smaller than the phonons', and has harmonic constants of its own. A large share need not shift an element's mean frequency much.

| T (K) | All atoms of S6 | F | Ga | Rh | Tl |
| --- | --- | --- | --- | --- | --- |
| 300 | 33% | 34% | 28% | 24% | 50% |
| 600 | 54% | 54% | 41% | 32% | 77% |

The bars cover the sampling alone. Incoherent scattering, absorption, scattering by several phonons and the modes' widths are left out, as is which Q and E an instrument can reach. In S6 54% of the rms force at 600 K isn't harmonic, so its values at that temperature and above are rough. For Tl in S6 50% of the rms force isn't harmonic at 300 K, so that element's motion is rough from there. No separate long-range electric term is added to the phonons, so the splitting of longitudinal from transverse optical modes is missing at Γ and rough near it. Neutrons are strongly absorbed by natural Rh, and that absorption is left out.

## Powder patterns and thermal motion of polymorph S6

DFT here is VASP in r²SCAN+rVV10.

The phonons here are calculated in the learned interatomic potential that was used for the structure search.

A powder pattern is how a laboratory would recognise the phase. The lines' places follow from the cell by Bragg's law, λ = 2d sin θ, and their strengths from the structure factor F = Σ f·exp(−2π² g·U·g)·exp(2πi g·r), summed over the atoms. Here g is the reciprocal vector of length 1/d, r an atom's place, U its tensor of mean square displacements, and f its scattering strength. For X-rays f starts at the atomic number and falls with sin θ/λ, and for neutrons it's a fixed length, which doesn't grow with the atomic number. Both come from standard tables for neutral, natural atoms. The wavelength is set to λ = 1.5406 Å (copper Kα₁) throughout.

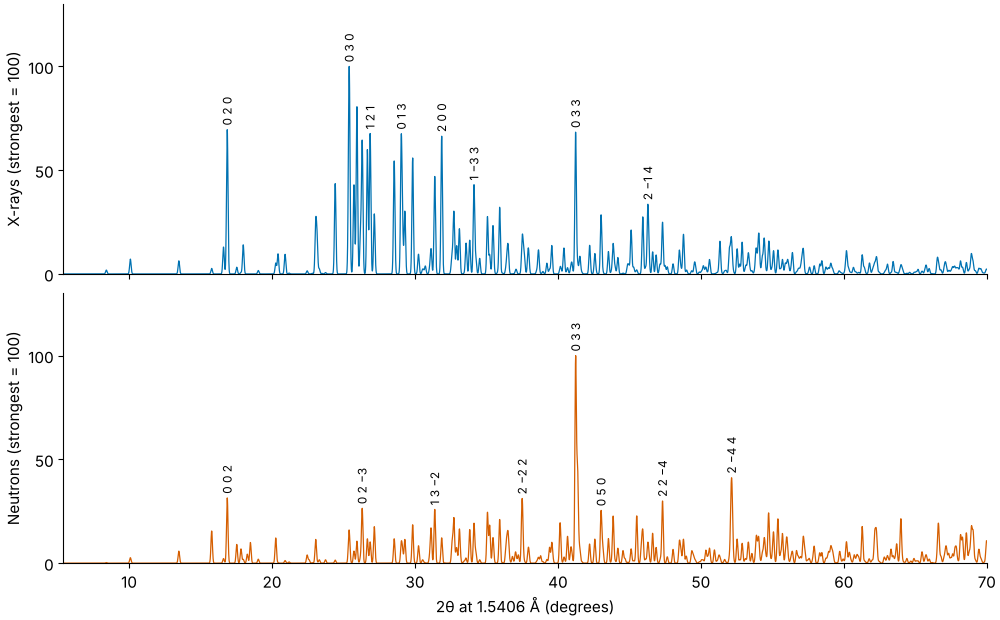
The calculated powder pattern of S6, for X-rays (top) and neutrons (bottom). Lines are given a full width of 0.12°, and some strong peaks are labelled, in the conventional cell of S6, by the reflection that adds the most at their top.

### Polymorph S6

DFT's static cell, in P-1, has a = 5.570, b = 10.846 and c = 10.919 Å, with α = 106.2°, β = 90.5° and γ = 92.4°. The thermal strain comes from the learned potential's phonons in twelve strained cells. To first order it is the elastic compliance times Σ E·γ/V, where E is a mode's energy with its zero-point part, γ its Grüneisen tensor and V the volume. At 300 K that gives 0.86%, 1.05% and 0.20% along a, b and c. The cell then has a = 5.619, b = 10.960 and c = 10.942 Å, with α = 106.3°, β = 89.8° and γ = 92.8°, which is 2.1% larger in volume. The fractional coordinates are left as DFT's.

#### Thermal motion

An atom of mass m has U = Σ E·e·e*/(m·ω²), averaged over the mesh's wave vectors and summed over the branches, where E is a mode's energy with its zero-point part and e the atom's part of its eigenvector. These come from the learned potential's harmonic phonons, on a mesh of 12×6×6. A finite mesh misses a little of the longest waves' motion. At 300 K the distinct sites have the following, in Å², with B = 8π²U for the mean.

| Element and Wyckoff letter | x | y | z | Least U | Middle | Greatest | Mean U | B |
| --- | --- | --- | --- | --- | --- | --- | --- | --- |
| F i | 0.4810 | 0.5146 | 0.6766 | 0.0092 | 0.0141 | 0.0428 | 0.0221 | 1.74 |
| F i | 0.7217 | 0.5831 | 0.9060 | 0.0124 | 0.0143 | 0.0239 | 0.0168 | 1.33 |
| F i | 0.4915 | 0.8220 | 0.9864 | 0.0093 | 0.0141 | 0.0300 | 0.0178 | 1.41 |
| F i | 0.4276 | 0.3611 | 0.8565 | 0.0113 | 0.0294 | 0.0514 | 0.0307 | 2.42 |
| F i | 0.2187 | 0.5874 | 0.5073 | 0.0134 | 0.0211 | 0.0703 | 0.0349 | 2.76 |
| F i | 0.7553 | 0.4150 | 0.0513 | 0.0124 | 0.0152 | 0.0291 | 0.0189 | 1.49 |
| F i | 0.3374 | 0.0253 | 0.1584 | 0.0101 | 0.0152 | 0.0373 | 0.0209 | 1.65 |
| F i | 0.2734 | 0.0524 | 0.4223 | 0.0093 | 0.0209 | 0.0285 | 0.0196 | 1.55 |
| F i | 0.3210 | 0.3385 | 0.4703 | 0.0100 | 0.0154 | 0.0514 | 0.0256 | 2.02 |
| F i | 0.7909 | 0.0828 | 0.4135 | 0.0151 | 0.0181 | 0.0551 | 0.0294 | 2.32 |
| F i | 0.2049 | 0.9804 | 0.9135 | 0.0132 | 0.0163 | 0.0421 | 0.0239 | 1.88 |
| F i | 0.9635 | 0.8468 | 0.3611 | 0.0165 | 0.0233 | 0.0503 | 0.0300 | 2.37 |
| Ga h | 0.5000 | 0.5000 | 0.5000 | 0.0077 | 0.0120 | 0.0130 | 0.0109 | 0.86 |
| Ga e | 0.5000 | 0.5000 | 0.0000 | 0.0084 | 0.0102 | 0.0152 | 0.0113 | 0.89 |
| Ga d | 0.5000 | 0.0000 | 0.0000 | 0.0075 | 0.0126 | 0.0135 | 0.0112 | 0.88 |
| Ga b | 0.0000 | 0.0000 | 0.5000 | 0.0086 | 0.0136 | 0.0149 | 0.0123 | 0.97 |
| Rh i | 0.4702 | 0.6800 | 0.8203 | 0.0078 | 0.0084 | 0.0116 | 0.0092 | 0.73 |
| Rh i | 0.3348 | 0.1876 | 0.3078 | 0.0083 | 0.0091 | 0.0128 | 0.0101 | 0.79 |
| Tl i | 0.9756 | 0.7979 | 0.0874 | 0.0233 | 0.0301 | 0.0440 | 0.0324 | 2.56 |
| Tl i | 0.5247 | 0.1844 | 0.6338 | 0.0178 | 0.0207 | 0.1183 | 0.0523 | 4.13 |
| Tl i | 0.1070 | 0.7735 | 0.7296 | 0.0098 | 0.0140 | 0.0166 | 0.0135 | 1.06 |
| Tl i | 0.0134 | 0.4327 | 0.7183 | 0.0299 | 0.0342 | 0.0440 | 0.0360 | 2.85 |

| T (K) | Mean U of F | Mean U of Ga | Mean U of Rh | Mean U of Tl |
| --- | --- | --- | --- | --- |
| 0 | 0.0047 | 0.0016 | 0.0013 | 0.0022 |
| 100 | 0.0095 | 0.0042 | 0.0035 | 0.0114 |
| 200 | 0.0167 | 0.0078 | 0.0065 | 0.0224 |
| 300 | 0.0242 | 0.0114 | 0.0096 | 0.0336 |
| 400 | 0.0319 | 0.0151 | 0.0128 | 0.0447 |
| 600 | 0.0474 | 0.0226 | 0.0191 | 0.0670 |
| 900 | 0.0708 | 0.0338 | 0.0286 | 0.1005 |

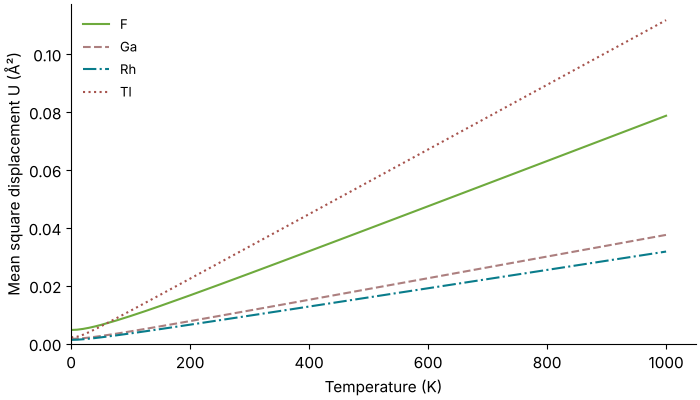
The harmonic mean square displacement along one direction in S6, averaged over directions and over each element's atoms. What remains at 0 K is zero-point motion.

#### The strongest X-ray line, worked through

For −1 1 2, d = 3.4322 Å, so 2θ = 25.94° and sin θ/λ = 0.1457 per Å. Each element's sum is over its atoms in the calculated cell of 40, and holds their phases and thermal factors.

| Element | f (electrons) | Sum, real part | Imaginary part |
| --- | --- | --- | --- |
| F | 7.63 | −4.665 | 0.000 |
| Ga | 26.93 | 1.960 | 0.000 |
| Rh | 39.26 | −0.771 | 0.000 |
| Tl | 73.26 | 6.165 | 0.000 |

Adding f times each sum gives |F| = 438.6 electrons. The line's strength is |F|² times the number of equivalent reflections, 2, times the Lorentz and polarisation factor (1 + cos²2θ)/(sin²θ·cos θ) = 36.8. Neutrons have the same form without the factor 1 + cos²2θ.

#### Lines

From 2θ = 3.1° to 70°, 387 distinct reflections reach 1% of the strongest for X-rays or for neutrons. These are the 150 strongest. Reflections that overlap are listed apart.

| h k l | d (Å) | 2θ (°) | Equivalents | X-ray F (electrons) | X-ray strength (strongest = 100) | Neutron F (fm) | Neutron strength (strongest = 100) |
| --- | --- | --- | --- | --- | --- | --- | --- |
| 0 1 −1 | 8.7589 | 10.09 | 2 | 49.7 | 8.9 | 7.4 | 2.8 |
| 0 1 1 | 6.5624 | 13.48 | 2 | 62.6 | 7.9 | 14.6 | 6.1 |
| 1 0 0 | 5.6118 | 15.78 | 2 | 47.6 | 3.3 | 27.9 | 16.2 |
| 0 1 −2 | 5.3340 | 16.61 | 2 | 110.2 | 15.9 | 11.0 | 2.3 |
| 0 2 0 | 5.2532 | 16.86 | 2 | 201.6 | 51.7 | 27.5 | 13.8 |
| 0 0 2 | 5.2505 | 16.87 | 2 | 166.2 | 35.1 | 32.5 | 19.2 |
| 1 −1 0 | 5.0541 | 17.53 | 2 | 58.6 | 4.0 | 23.7 | 9.4 |
| 1 0 −1 | 4.9713 | 17.83 | 2 | 25.9 | 0.8 | 21.0 | 7.2 |
| 1 0 1 | 4.9277 | 17.99 | 2 | 125.1 | 17.4 | 10.8 | 1.9 |
| 1 −1 1 | 4.7955 | 18.49 | 2 | 2.4 | 0.0 | 26.2 | 10.4 |
| 0 2 −2 | 4.3794 | 20.26 | 2 | 86.1 | 6.5 | 31.6 | 12.7 |
| −1 1 1 | 4.3457 | 20.42 | 2 | 118.4 | 12.0 | 4.0 | 0.2 |
| 0 1 2 | 4.2440 | 20.91 | 2 | 102.9 | 8.6 | 8.1 | 0.8 |
| 1 0 −2 | 3.8544 | 23.06 | 2 | 209.9 | 29.3 | 34.7 | 11.9 |
| 1 1 −2 | 3.8391 | 23.15 | 2 | 175.9 | 20.4 | 5.6 | 0.3 |
| 0 3 −1 | 3.6437 | 24.41 | 2 | 133.6 | 10.5 | 6.6 | 0.4 |
| 0 1 −3 | 3.6418 | 24.42 | 2 | 272.2 | 43.7 | 11.4 | 1.2 |
| 1 −2 2 | 3.5075 | 25.37 | 2 | 327.0 | 58.2 | 35.8 | 10.5 |
| 0 3 0 | 3.5022 | 25.41 | 2 | 312.5 | 53.0 | 24.1 | 4.8 |
| 0 0 3 | 3.5003 | 25.43 | 2 | 215.8 | 25.2 | 19.7 | 3.2 |
| −1 2 1 | 3.4595 | 25.73 | 2 | 317.5 | 53.3 | 27.6 | 6.1 |
| −1 1 2 | 3.4322 | 25.94 | 2 | 438.6 | 100.0 | 37.5 | 11.1 |
| 1 2 −2 | 3.4000 | 26.19 | 2 | 216.0 | 23.8 | 18.9 | 2.7 |
| 0 3 −2 | 3.3855 | 26.30 | 2 | 206.3 | 21.5 | 34.5 | 9.2 |
| 0 2 −3 | 3.3846 | 26.31 | 2 | 336.7 | 57.2 | 48.9 | 18.4 |
| 1 1 2 | 3.3397 | 26.67 | 2 | 389.4 | 74.3 | 40.5 | 12.3 |
| 1 2 1 | 3.3162 | 26.86 | 2 | 417.1 | 84.0 | 38.1 | 10.7 |
| 0 2 2 | 3.2812 | 27.16 | 2 | 275.9 | 35.9 | 50.4 | 18.4 |
| 1 −3 1 | 3.1244 | 28.55 | 2 | 399.2 | 67.6 | 43.2 | 12.3 |
| 0 3 1 | 3.0732 | 29.03 | 2 | 261.5 | 28.0 | 20.2 | 2.6 |
| 0 1 3 | 3.0721 | 29.04 | 2 | 350.4 | 50.2 | 33.1 | 7.0 |
| 1 −1 3 | 3.0633 | 29.13 | 2 | 246.7 | 24.7 | 31.0 | 6.1 |
| 1 1 −3 | 3.0466 | 29.29 | 2 | 305.3 | 37.4 | 43.5 | 11.9 |
| 1 3 −1 | 2.9919 | 29.84 | 2 | 423.5 | 69.2 | 56.5 | 19.3 |
| 1 −3 2 | 2.9523 | 30.25 | 2 | 170.3 | 10.9 | 38.5 | 8.7 |
| 1 2 −3 | 2.8712 | 31.12 | 2 | 203.4 | 14.6 | 55.5 | 17.2 |
| 1 3 −2 | 2.8481 | 31.38 | 2 | 410.4 | 58.3 | 70.2 | 27.1 |
| 2 0 0 | 2.8059 | 31.87 | 2 | 496.0 | 82.5 | 48.9 | 12.7 |
| 2 −1 0 | 2.7447 | 32.60 | 2 | 176.6 | 10.0 | 44.3 | 10.0 |
| 0 4 −1 | 2.7354 | 32.71 | 2 | 242.3 | 18.6 | 44.5 | 10.1 |
| 0 1 −4 | 2.7340 | 32.73 | 2 | 244.7 | 18.9 | 49.9 | 12.6 |
| 2 0 −1 | 2.7180 | 32.93 | 2 | 211.4 | 14.0 | 31.8 | 5.1 |
| 2 0 1 | 2.7037 | 33.11 | 2 | 296.2 | 27.1 | 58.2 | 16.8 |
| 0 2 −4 | 2.6670 | 33.58 | 2 | 229.9 | 15.8 | 3.5 | 0.1 |
| 2 1 −1 | 2.6476 | 33.83 | 2 | 261.5 | 20.1 | 58.8 | 16.5 |
| 0 4 0 | 2.6266 | 34.11 | 2 | 195.3 | 11.0 | 25.0 | 2.9 |
| 1 −3 3 | 2.6248 | 34.13 | 2 | 378.9 | 41.5 | 60.2 | 17.0 |
| −2 1 1 | 2.6154 | 34.26 | 2 | 174.2 | 8.7 | 34.0 | 5.4 |
| 0 2 3 | 2.5958 | 34.53 | 2 | 178.4 | 9.0 | 18.9 | 1.6 |
| 1 3 −3 | 2.5567 | 35.07 | 2 | 354.6 | 34.2 | 75.4 | 25.4 |
| 2 1 1 | 2.5459 | 35.22 | 2 | 204.9 | 11.3 | 65.2 | 18.9 |
| 2 −2 1 | 2.5303 | 35.45 | 2 | 307.0 | 25.1 | 50.1 | 11.0 |
| 2 −1 2 | 2.4979 | 35.92 | 2 | 393.0 | 39.9 | 71.7 | 22.0 |
| 2 1 −2 | 2.4689 | 36.36 | 2 | 103.7 | 2.7 | 39.9 | 6.6 |
| 2 0 2 | 2.4639 | 36.44 | 2 | 177.3 | 7.9 | 45.5 | 8.6 |
| 0 4 −3 | 2.4585 | 36.52 | 2 | 212.4 | 11.2 | 45.6 | 8.6 |
| 2 −2 2 | 2.3978 | 37.48 | 2 | 185.8 | 8.1 | 69.4 | 19.0 |
| 1 2 −4 | 2.3957 | 37.51 | 2 | 136.0 | 4.3 | 43.7 | 7.5 |
| 0 4 1 | 2.3947 | 37.53 | 2 | 162.0 | 6.2 | 20.3 | 1.6 |
| −2 2 1 | 2.3896 | 37.61 | 2 | 158.6 | 5.9 | 1.7 | 0.0 |
| −2 1 2 | 2.3718 | 37.90 | 2 | 210.9 | 10.2 | 29.2 | 3.3 |
| 1 0 4 | 2.3683 | 37.96 | 2 | 184.4 | 7.8 | 28.0 | 3.0 |
| 2 2 −2 | 2.3289 | 38.63 | 2 | 192.4 | 8.1 | 25.2 | 2.4 |
| 1 2 3 | 2.3276 | 38.65 | 2 | 171.8 | 6.5 | 11.8 | 0.5 |
| 2 2 1 | 2.2949 | 39.23 | 2 | 173.9 | 6.4 | 22.5 | 1.8 |
| 1 −4 3 | 2.2844 | 39.41 | 2 | 115.5 | 2.8 | 46.8 | 7.9 |
| 2 −3 1 | 2.2758 | 39.57 | 2 | 285.5 | 17.0 | 51.4 | 9.5 |
| 2 −3 0 | 2.2441 | 40.15 | 2 | 124.3 | 3.1 | 74.9 | 19.6 |
| 2 −1 3 | 2.2292 | 40.43 | 2 | 240.6 | 11.5 | 29.9 | 3.1 |
| 2 1 −3 | 2.2163 | 40.68 | 2 | 130.8 | 3.4 | 59.0 | 11.9 |
| 2 −3 2 | 2.2048 | 40.90 | 2 | 129.2 | 3.2 | 44.9 | 6.8 |
| 2 0 −3 | 2.2007 | 40.98 | 2 | 175.7 | 6.0 | 33.6 | 3.8 |
| 0 3 3 | 2.1875 | 41.24 | 2 | 654.6 | 81.5 | 173.2 | 100.0 |
| 0 5 −1 | 2.1818 | 41.35 | 2 | 31.4 | 0.2 | 71.1 | 16.8 |
| 0 1 −5 | 2.1806 | 41.37 | 2 | 167.5 | 5.3 | 88.3 | 25.8 |
| 2 0 3 | 2.1781 | 41.42 | 2 | 43.0 | 0.3 | 53.5 | 9.5 |
| −2 2 2 | 2.1729 | 41.53 | 2 | 4.5 | 0.0 | 44.1 | 6.4 |
| 0 2 −5 | 2.1717 | 41.55 | 2 | 177.2 | 5.9 | 1.0 | 0.0 |
| 2 3 0 | 2.1391 | 42.21 | 2 | 273.1 | 13.5 | 54.0 | 9.3 |
| −2 3 1 | 2.1215 | 42.58 | 2 | 241.4 | 10.3 | 54.4 | 9.3 |
| 0 5 0 | 2.1013 | 43.01 | 2 | 384.7 | 25.6 | 80.2 | 19.9 |
| 0 0 5 | 2.1002 | 43.03 | 2 | 243.4 | 10.2 | 44.4 | 6.1 |
| 0 5 −3 | 2.0775 | 43.53 | 2 | 265.1 | 11.8 | 57.6 | 10.0 |
| 1 −4 4 | 2.0625 | 43.86 | 2 | 321.0 | 17.1 | 88.8 | 23.6 |
| 2 1 3 | 2.0478 | 44.19 | 2 | 246.1 | 9.9 | 50.5 | 7.5 |
| 2 −4 1 | 2.0078 | 45.12 | 2 | 409.2 | 26.0 | 50.2 | 7.2 |
| 2 3 −3 | 1.9914 | 45.51 | 2 | 122.9 | 2.3 | 91.9 | 23.6 |
| 2 −4 2 | 1.9779 | 45.84 | 2 | 12.9 | 0.0 | 56.1 | 8.7 |
| 1 0 −5 | 1.9738 | 45.94 | 2 | 448.1 | 30.0 | 71.6 | 14.1 |
| 1 0 5 | 1.9602 | 46.28 | 2 | 258.2 | 9.8 | 36.3 | 3.6 |
| 2 −1 4 | 1.9599 | 46.29 | 2 | 428.1 | 26.9 | 38.3 | 4.0 |
| 1 4 2 | 1.9570 | 46.36 | 2 | 211.3 | 6.5 | 33.4 | 3.0 |
| −2 3 2 | 1.9464 | 46.63 | 2 | 292.8 | 12.4 | 61.0 | 10.0 |
| 1 5 0 | 1.9369 | 46.87 | 2 | 267.6 | 10.2 | 54.1 | 7.8 |
| 2 2 −4 | 1.9196 | 47.32 | 2 | 466.1 | 30.3 | 108.7 | 31.0 |
| 2 4 −2 | 1.8919 | 48.05 | 2 | 211.7 | 6.0 | 52.1 | 6.9 |
| 2 2 3 | 1.8757 | 48.50 | 2 | 290.0 | 11.1 | 63.1 | 10.0 |
| −2 4 1 | 1.8654 | 48.78 | 2 | 388.8 | 19.7 | 66.1 | 10.9 |
| 2 1 4 | 1.8026 | 50.60 | 2 | 256.5 | 7.9 | 53.6 | 6.7 |
| −1 4 3 | 1.7911 | 50.94 | 2 | 26.8 | 0.1 | 50.2 | 5.8 |
| 0 6 −3 | 1.7787 | 51.32 | 2 | 285.5 | 9.5 | 16.0 | 0.6 |
| 0 3 −6 | 1.7780 | 51.35 | 2 | 287.5 | 9.6 | 25.9 | 1.5 |
| 3 1 −2 | 1.7574 | 51.99 | 2 | 234.4 | 6.2 | 26.8 | 1.6 |
| −2 3 3 | 1.7572 | 52.00 | 2 | 244.9 | 6.8 | 11.1 | 0.3 |
| 2 −4 4 | 1.7538 | 52.11 | 2 | 389.4 | 17.0 | 109.2 | 26.6 |
| 0 5 −5 | 1.7518 | 52.17 | 2 | 257.6 | 7.4 | 67.8 | 10.2 |
| 1 3 4 | 1.7516 | 52.18 | 2 | 31.3 | 0.1 | 72.0 | 11.5 |
| 3 −2 2 | 1.7405 | 52.54 | 2 | 344.6 | 13.1 | 71.1 | 11.1 |
| −3 1 2 | 1.7299 | 52.88 | 2 | 413.4 | 18.5 | 61.4 | 8.2 |
| 1 −6 3 | 1.7177 | 53.29 | 2 | 257.3 | 7.1 | 50.7 | 5.5 |
| −2 2 4 | 1.7161 | 53.34 | 2 | 261.5 | 7.3 | 55.9 | 6.7 |
| 3 2 −2 | 1.7006 | 53.87 | 2 | 253.8 | 6.7 | 21.7 | 1.0 |
| 2 4 −4 | 1.7000 | 53.89 | 2 | 105.1 | 1.1 | 64.1 | 8.7 |
| 3 −3 1 | 1.6971 | 53.99 | 2 | 266.8 | 7.4 | 50.1 | 5.3 |
| 1 −6 0 | 1.6954 | 54.05 | 2 | 311.7 | 10.0 | 62.6 | 8.2 |
| 2 3 3 | 1.6948 | 54.07 | 2 | 300.5 | 9.3 | 31.7 | 2.1 |
| 1 3 −6 | 1.6881 | 54.30 | 2 | 283.2 | 8.2 | 46.4 | 4.5 |
| 3 2 1 | 1.6847 | 54.42 | 2 | 401.8 | 16.4 | 41.4 | 3.6 |
| 1 0 −6 | 1.6758 | 54.73 | 2 | 347.0 | 12.1 | 105.5 | 22.9 |
| 1 6 −3 | 1.6743 | 54.78 | 2 | 326.1 | 10.6 | 40.7 | 3.4 |
| 3 −3 2 | 1.6662 | 55.07 | 2 | 64.2 | 0.4 | 54.2 | 6.0 |
| 1 0 6 | 1.6658 | 55.09 | 2 | 361.2 | 12.9 | 66.1 | 8.9 |
| 2 4 2 | 1.6581 | 55.36 | 2 | 233.4 | 5.3 | 69.1 | 9.7 |
| 1 5 −5 | 1.6571 | 55.40 | 2 | 300.0 | 8.8 | 81.2 | 13.3 |
| 1 6 0 | 1.6487 | 55.71 | 2 | 298.7 | 8.6 | 85.8 | 14.7 |
| 0 4 4 | 1.6406 | 56.01 | 2 | 145.4 | 2.0 | 67.0 | 8.9 |
| 1 −6 4 | 1.6391 | 56.06 | 2 | 261.8 | 6.5 | 44.6 | 3.9 |
| 1 −4 6 | 1.6299 | 56.41 | 2 | 353.9 | 11.7 | 50.1 | 4.9 |
| 3 2 −3 | 1.6226 | 56.69 | 2 | 115.4 | 1.2 | 56.3 | 6.2 |
| 3 3 −2 | 1.6098 | 57.17 | 2 | 341.8 | 10.6 | 68.9 | 9.1 |
| −2 3 4 | 1.5774 | 58.46 | 2 | 293.4 | 7.4 | 52.9 | 5.2 |
| 2 −6 2 | 1.5622 | 59.09 | 2 | 201.7 | 3.4 | 61.5 | 6.9 |
| 0 2 6 | 1.5361 | 60.20 | 2 | 312.7 | 7.9 | 55.5 | 5.5 |
| 1 −7 1 | 1.5114 | 61.28 | 2 | 321.0 | 8.0 | 101.2 | 17.7 |
| 2 0 −6 | 1.4921 | 62.16 | 2 | 148.2 | 1.7 | 84.3 | 12.0 |
| 1 −1 7 | 1.4901 | 62.26 | 2 | 260.4 | 5.1 | 81.8 | 11.3 |
| 1 −7 0 | 1.4680 | 63.30 | 2 | 100.1 | 0.7 | 65.3 | 7.0 |
| 0 6 −6 | 1.4598 | 63.70 | 2 | 85.6 | 0.5 | 74.5 | 9.1 |
| 2 6 0 | 1.4538 | 63.99 | 2 | 226.0 | 3.6 | 114.8 | 21.4 |
| 3 0 −5 | 1.4043 | 66.53 | 2 | 351.1 | 8.0 | 47.1 | 3.4 |
| 4 0 0 | 1.4029 | 66.61 | 2 | 242.5 | 3.8 | 98.6 | 14.9 |
| 1 6 −6 | 1.4019 | 66.66 | 2 | 194.2 | 2.4 | 62.6 | 6.0 |
| 4 1 0 | 1.3817 | 67.76 | 2 | 208.0 | 2.7 | 64.6 | 6.2 |
| −2 6 2 | 1.3747 | 68.16 | 2 | 344.9 | 7.3 | 93.5 | 13.0 |
| 4 −2 0 | 1.3723 | 68.29 | 2 | 151.4 | 1.4 | 63.8 | 6.0 |
| 0 8 −2 | 1.3677 | 68.55 | 2 | 237.2 | 3.4 | 74.5 | 8.2 |
| 0 2 −8 | 1.3670 | 68.60 | 2 | 216.9 | 2.9 | 67.0 | 6.6 |
| −2 2 6 | 1.3610 | 68.94 | 2 | 145.1 | 1.3 | 69.4 | 7.0 |
| 4 0 −2 | 1.3590 | 69.06 | 2 | 163.7 | 1.6 | 79.8 | 9.3 |
| −3 3 4 | 1.3432 | 69.99 | 2 | 198.2 | 2.3 | 83.1 | 9.9 |

### Limits

As a test, six supercells were drawn from the harmonic phonons' own distribution of displacements, with zero-point motion. This is the rms force that the harmonic constants miss in them, as a share of the whole, at the first of 100, 300 and 600 K where it passes 40%. The test's supercell is smaller than the phonons', and has harmonic constants of its own. A large share need not shift an element's mean frequency much.

| T (K) | All atoms of S6 | F | Ga | Rh | Tl |
| --- | --- | --- | --- | --- | --- |
| 300 | 33% | 34% | 28% | 24% | 50% |
| 600 | 54% | 54% | 41% | 32% | 77% |

Texture, absorption, anomalous scattering and diffuse scattering are left out. Neutrons are strongly absorbed by natural Rh, and that absorption is left out. In S6 54% of the rms force at 600 K isn't harmonic, so its values at that temperature and above are rough. For Tl in S6 50% of the rms force isn't harmonic at 300 K, so that element's motion is rough from there. No separate long-range electric term is added to the phonons, so the splitting of longitudinal from transverse optical modes is missing at Γ and rough near it.

## Local structure and the atoms' vibrations of polymorph S6

The phonons here are calculated in the learned interatomic potential that was used for the structure search.

Total scattering and X-ray absorption fine structure see distances between atoms, blurred by vibration. Neighbours tend to move together, so the blur is less than their separate motions would give. For two atoms joined by the unit vector d, the mean square relative displacement is σ² = d·U₁·d + d·U₂·d − 2⟨(d·u₁)(d·u₂)⟩, where U is an atom's own mean square displacement and the last term is summed over all the phonons with their phases.

### Polymorph S6

The phonons are the learned potential's, from a supercell of 2520 atoms and a mesh of 12×6×6 wave vectors. Distances are those of its static structure, with no thermal expansion.

#### Near contacts

Each row is a set of contacts that symmetry makes equal, in the first shell of its two elements. Two elements are listed if their shortest distance is within 1.25 times the larger of their nearest-neighbour distances. A shell ends at the widest gap in their distances that begins within 1.35 times the shortest. σ² is in Å². The last column is the share of the two atoms' separate motion at 300 K that their moving together removes.

| Pair | Length (Å) | In the primitive cell | σ² at 20 K | σ² at 100 K | σ² at 200 K | σ² at 300 K | σ² at 450 K | σ² at 600 K | Correlation |
| --- | --- | --- | --- | --- | --- | --- | --- | --- | --- |
| Ga–F | 1.844 | 2 | 0.0023 | 0.0023 | 0.0025 | 0.0029 | 0.0037 | 0.0047 | 89% |
| Ga–F | 1.853 | 2 | 0.0023 | 0.0024 | 0.0026 | 0.0030 | 0.0038 | 0.0048 | 89% |
| Ga–F | 1.859 | 2 | 0.0024 | 0.0025 | 0.0027 | 0.0032 | 0.0042 | 0.0053 | 86% |
| Ga–F | 1.877 | 2 | 0.0023 | 0.0024 | 0.0026 | 0.0031 | 0.0039 | 0.0049 | 85% |
| Ga–F | 1.880 | 2 | 0.0025 | 0.0026 | 0.0029 | 0.0034 | 0.0044 | 0.0056 | 86% |
| Ga–F | 1.883 | 2 | 0.0024 | 0.0024 | 0.0027 | 0.0031 | 0.0041 | 0.0051 | 84% |
| Ga–F | 1.883 | 2 | 0.0025 | 0.0025 | 0.0028 | 0.0033 | 0.0043 | 0.0054 | 82% |
| Ga–F | 1.890 | 2 | 0.0027 | 0.0027 | 0.0031 | 0.0037 | 0.0049 | 0.0061 | 87% |
| Ga–F | 1.899 | 2 | 0.0027 | 0.0028 | 0.0032 | 0.0038 | 0.0051 | 0.0064 | 88% |
| Ga–F | 1.909 | 2 | 0.0026 | 0.0027 | 0.0031 | 0.0037 | 0.0049 | 0.0062 | 84% |
| Ga–F | 1.917 | 2 | 0.0027 | 0.0028 | 0.0032 | 0.0039 | 0.0052 | 0.0065 | 83% |
| Ga–F | 1.946 | 2 | 0.0031 | 0.0033 | 0.0039 | 0.0048 | 0.0066 | 0.0084 | 82% |
| Rh–F | 2.019 | 2 | 0.0022 | 0.0023 | 0.0025 | 0.0029 | 0.0038 | 0.0047 | 84% |
| Rh–F | 2.021 | 2 | 0.0022 | 0.0023 | 0.0025 | 0.0029 | 0.0038 | 0.0047 | 84% |
| Rh–F | 2.040 | 2 | 0.0023 | 0.0024 | 0.0027 | 0.0032 | 0.0042 | 0.0052 | 84% |
| Rh–F | 2.046 | 2 | 0.0024 | 0.0024 | 0.0027 | 0.0032 | 0.0042 | 0.0053 | 84% |
| Rh–F | 2.143 | 2 | 0.0033 | 0.0034 | 0.0043 | 0.0055 | 0.0076 | 0.0098 | 75% |
| Rh–F | 2.192 | 2 | 0.0031 | 0.0034 | 0.0044 | 0.0057 | 0.0080 | 0.0103 | 76% |
| Rh–F | 2.296 | 2 | 0.0041 | 0.0046 | 0.0063 | 0.0084 | 0.0120 | 0.0157 | 65% |
| Tl–F | 2.524 | 2 | 0.0048 | 0.0071 | 0.0115 | 0.0163 | 0.0239 | 0.0315 | 49% |
| Tl–F | 2.591 | 2 | 0.0048 | 0.0069 | 0.0111 | 0.0157 | 0.0229 | 0.0303 | 45% |
| Tl–F | 2.645 | 2 | 0.0056 | 0.0092 | 0.0157 | 0.0226 | 0.0333 | 0.0441 | 50% |
| Tl–F | 2.690 | 2 | 0.0064 | 0.0124 | 0.0221 | 0.0322 | 0.0477 | 0.0634 | 46% |
| Tl–F | 2.696 | 2 | 0.0058 | 0.0084 | 0.0139 | 0.0199 | 0.0292 | 0.0387 | 58% |
| Tl–F | 2.699 | 2 | 0.0045 | 0.0076 | 0.0130 | 0.0186 | 0.0273 | 0.0361 | 43% |
| Tl–F | 2.742 | 2 | 0.0065 | 0.0107 | 0.0185 | 0.0268 | 0.0395 | 0.0524 | 48% |
| Tl–F | 2.760 | 2 | 0.0065 | 0.0125 | 0.0222 | 0.0324 | 0.0479 | 0.0636 | 57% |
| Tl–F | 2.799 | 2 | 0.0063 | 0.0103 | 0.0177 | 0.0256 | 0.0378 | 0.0500 | 66% |
| Tl–F | 2.799 | 2 | 0.0063 | 0.0108 | 0.0189 | 0.0274 | 0.0405 | 0.0537 | 20% |
| Tl–F | 2.814 | 2 | 0.0064 | 0.0133 | 0.0240 | 0.0350 | 0.0520 | 0.0690 | 37% |
| Tl–F | 2.826 | 2 | 0.0075 | 0.0147 | 0.0264 | 0.0387 | 0.0575 | 0.0763 | 41% |
| Tl–F | 2.858 | 2 | 0.0075 | 0.0154 | 0.0280 | 0.0411 | 0.0610 | 0.0810 | 35% |
| Tl–F | 2.868 | 2 | 0.0063 | 0.0124 | 0.0221 | 0.0323 | 0.0478 | 0.0635 | 31% |
| Tl–F | 2.892 | 2 | 0.0071 | 0.0128 | 0.0225 | 0.0329 | 0.0487 | 0.0647 | 33% |
| Tl–F | 2.892 | 2 | 0.0075 | 0.0166 | 0.0304 | 0.0447 | 0.0665 | 0.0883 | 25% |
| Tl–F | 2.922 | 2 | 0.0076 | 0.0168 | 0.0306 | 0.0450 | 0.0669 | 0.0889 | 28% |
| Tl–F | 2.934 | 2 | 0.0074 | 0.0147 | 0.0266 | 0.0389 | 0.0578 | 0.0767 | 31% |
| Tl–F | 2.957 | 2 | 0.0075 | 0.0176 | 0.0326 | 0.0481 | 0.0715 | 0.0950 | 19% |
| Tl–F | 2.990 | 2 | 0.0115 | 0.0300 | 0.0569 | 0.0845 | 0.1261 | 0.1678 | 0% |
| Tl–F | 3.013 | 2 | 0.0109 | 0.0270 | 0.0509 | 0.0754 | 0.1125 | 0.1497 | −2% |
| Tl–F | 3.046 | 2 | 0.0106 | 0.0294 | 0.0558 | 0.0828 | 0.1235 | 0.1644 | 40% |
| Tl–F | 3.067 | 2 | 0.0075 | 0.0190 | 0.0354 | 0.0523 | 0.0778 | 0.1034 | 13% |
| Tl–F | 3.139 | 2 | 0.0086 | 0.0189 | 0.0349 | 0.0514 | 0.0765 | 0.1017 | 21% |
| Tl–F | 3.183 | 2 | 0.0071 | 0.0175 | 0.0325 | 0.0479 | 0.0712 | 0.0946 | 16% |
| Tl–F | 3.214 | 2 | 0.0054 | 0.0098 | 0.0171 | 0.0248 | 0.0365 | 0.0484 | 40% |
| Tl–F | 3.230 | 2 | 0.0103 | 0.0275 | 0.0521 | 0.0772 | 0.1152 | 0.1533 | −7% |
| Tl–F | 3.269 | 2 | 0.0142 | 0.0451 | 0.0872 | 0.1299 | 0.1943 | 0.2587 | −21% |
| Rh–Rh | 2.511 | 2 | 0.0014 | 0.0016 | 0.0023 | 0.0032 | 0.0045 | 0.0060 | 82% |
| Tl–Rh | 2.567 | 2 | 0.0012 | 0.0015 | 0.0022 | 0.0031 | 0.0045 | 0.0059 | 86% |
| Tl–Rh | 2.608 | 2 | 0.0013 | 0.0016 | 0.0025 | 0.0036 | 0.0052 | 0.0069 | 82% |

Where a shell is narrow, a measurement sees its thermal σ² and the static variance of its lengths added together. By kind, and split at any gap of over 0.2 Å, these are:

| Pair | Contacts in the primitive cell | Mean length (Å) | Static variance (Å²) | Thermal σ² at 20 K (Å²) | At 300 K | Range of lengths (Å) | Range of σ² at 300 K |
| --- | --- | --- | --- | --- | --- | --- | --- |
| Ga–F | 24 | 1.887 | 0.0007 | 0.0025 | 0.0035 | 1.844 to 1.946 | 0.0029 to 0.0048 |
| Rh–F | 14 | 2.108 | 0.0097 | 0.0028 | 0.0046 | 2.019 to 2.296 | 0.0029 to 0.0084 |
| Tl–F | 56 | 2.895 | 0.0380 | 0.0074 | 0.0436 | 2.524 to 3.269 | 0.0157 to 0.1299 |
| Rh–Rh | 2 | 2.511 | 0.0000 | 0.0014 | 0.0032 | 2.511 to 2.511 | 0.0032 to 0.0032 |
| Tl–Rh | 4 | 2.588 | 0.0004 | 0.0013 | 0.0033 | 2.567 to 2.608 | 0.0031 to 0.0036 |

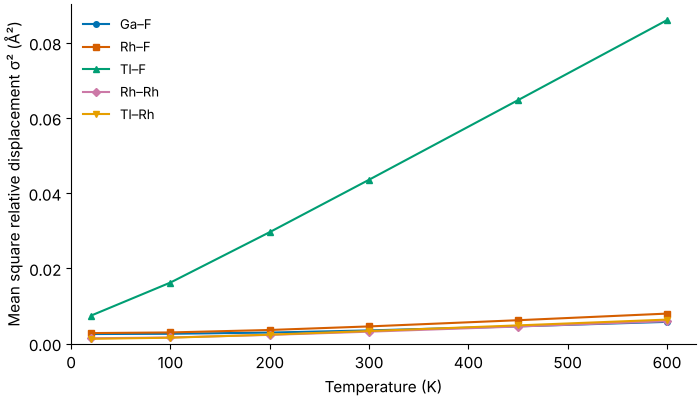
The mean σ² of each kind of near contact in S6. A stiff bond has a small value that rises slowly.

#### Pair distribution

Every pair within 13.5 Å adds a Gaussian of variance σ² at its distance. With ρᵢⱼ(r) the pairs of two elements per Å and per atom, each counted from both of its atoms, ρ the atoms per Å³ and w an element's weight, G(r) = Σ wᵢ·wⱼ·ρᵢⱼ(r)/(⟨w⟩²·r) − 4πr·ρ. Here ρ = 1/15.874. For X-rays w is taken as the atomic number, and for neutrons it is the natural element's scattering length in pymatgen's table. At 300 K, in 1/Å²:

| r (Å) | X-rays | neutrons |
| --- | --- | --- |
| 1.20 | −0.95 | −0.95 |
| 1.30 | −1.03 | −1.03 |
| 1.40 | −1.11 | −1.11 |
| 1.50 | −1.19 | −1.19 |
| 1.60 | −1.27 | −1.27 |
| 1.70 | −1.33 | −1.30 |
| 1.80 | −0.86 | 0.29 |
| 1.90 | −0.23 | 2.28 |
| 2.00 | −0.72 | 0.20 |
| 2.10 | −1.17 | −0.83 |
| 2.20 | −1.46 | −1.28 |
| 2.30 | −1.60 | −1.47 |
| 2.40 | −1.46 | −1.28 |
| 2.50 | 0.21 | 0.20 |
| 2.60 | 1.45 | 2.25 |
| 2.70 | −0.20 | 2.30 |
| 2.80 | −0.74 | 1.21 |
| 2.90 | −1.00 | 0.27 |
| 3.00 | −1.12 | −0.25 |
| 3.10 | −0.87 | −0.44 |
| 3.20 | −0.79 | −0.56 |
| 3.30 | −0.91 | −0.64 |
| 3.40 | −0.26 | −0.35 |
| 3.50 | 0.93 | 0.16 |
| 3.60 | 1.30 | 0.14 |
| 3.70 | 1.76 | 0.23 |
| 3.80 | 2.50 | 0.34 |
| 3.90 | 2.67 | 0.10 |
| 4.00 | 2.13 | −0.09 |
| 4.10 | 1.11 | −0.34 |
| 4.20 | 0.23 | −0.48 |
| 4.30 | −0.13 | −0.33 |
| 4.40 | −0.13 | −0.15 |
| 4.50 | 0.08 | 0.04 |
| 4.60 | 0.28 | 0.21 |
| 4.70 | 0.19 | 0.19 |
| 4.80 | −0.26 | 0.00 |
| 4.90 | −0.82 | −0.21 |
| 5.00 | −1.10 | −0.26 |
| 5.10 | −1.15 | −0.12 |
| 5.20 | −1.05 | 0.10 |
| 5.30 | −0.75 | 0.27 |
| 5.40 | −0.22 | 0.50 |
| 5.50 | 0.42 | 0.69 |
| 5.60 | 0.55 | 0.45 |
| 5.70 | 0.04 | 0.00 |
| 5.80 | −0.58 | −0.36 |
| 5.90 | −0.91 | −0.53 |
| 6.00 | −0.97 | −0.54 |
| 6.10 | −0.89 | −0.48 |
| 6.20 | −0.79 | −0.43 |
| 6.30 | −0.80 | −0.43 |
| 6.40 | −0.86 | −0.36 |
| 6.50 | −0.50 | −0.02 |
| 6.60 | 0.05 | 0.29 |
| 6.70 | 0.54 | 0.42 |
| 6.80 | 1.13 | 0.56 |
| 6.90 | 1.62 | 0.67 |
| 7.00 | 1.75 | 0.73 |
| 7.10 | 1.54 | 0.73 |
| 7.20 | 1.20 | 0.69 |
| 7.30 | 0.85 | 0.59 |
| 7.40 | 0.41 | 0.31 |
| 7.50 | −0.07 | −0.06 |
| 7.60 | −0.28 | −0.31 |
| 7.70 | −0.22 | −0.43 |
| 7.80 | −0.16 | −0.51 |
| 7.90 | −0.28 | −0.63 |
| 8.00 | −0.48 | −0.77 |

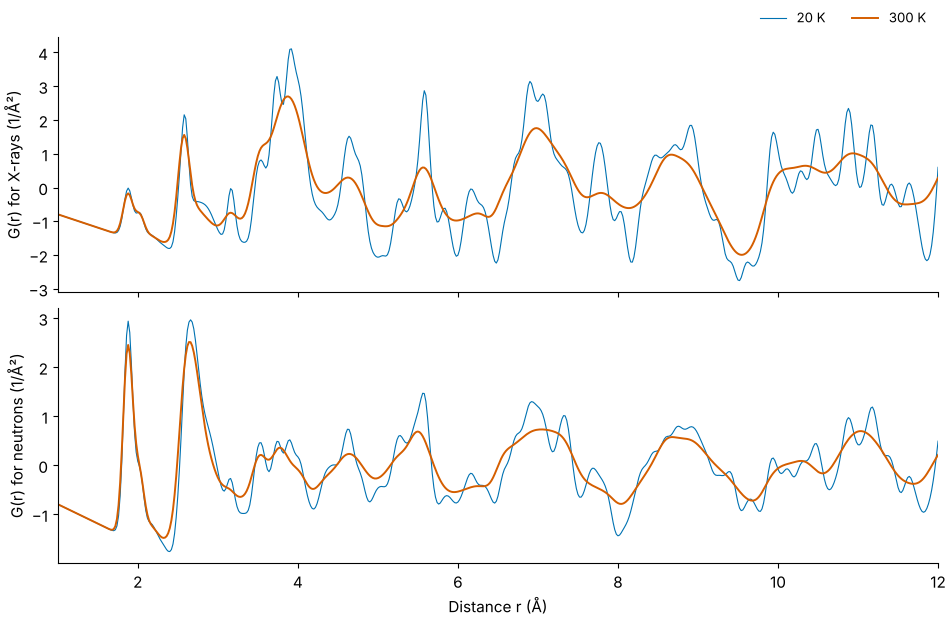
The reduced pair distribution function of S6 at 20 and 300 K, weighted for X-rays and for neutrons. The peaks' widths come from harmonic vibration alone, with no instrument's blur.

#### Kinetic energies and isotopes

An atom's kinetic energy K is half of its share of every mode's energy, and its mean force constant is its mass times its mean square angular frequency. K exceeds the classical 3kT/2 by an amount that, when hot, goes as the force constant over the mass, so among one element's sites the stiffest draws the heavy isotopes most. Modes too soft to count elsewhere are given their classical energy here. For a nominal isotope one unit heavier than the element's mean mass m, whether or not it has one, ln β = (K/kT − 3/2)/(m + 1), to first order in the mass. For the first site below at 300 K that is (48.663/25.852 − 1.5)/(19.00 + 1) = 19.12×10⁻³. Between two phases at equilibrium the difference of their 1000 ln β is the vibrational part of the fractionation, per thousand. In the heaviest elements the nucleus's size matters more.

| Element | Atoms | Nearest neighbour (Å) | K at 20 K (meV) | K at 300 K | K at 600 K | Force constant (N/m) | 1000 ln β at 300 K | At 600 K |
| --- | --- | --- | --- | --- | --- | --- | --- | --- |
| F | 2 | 1.883 | 31.709 | 48.663 | 82.812 | 162 | 19.12 | 5.08 |
| F | 2 | 1.946 | 27.196 | 45.625 | 81.103 | 108 | 13.24 | 3.43 |
| F | 2 | 1.877 | 31.767 | 48.744 | 82.860 | 163 | 19.28 | 5.13 |
| F | 2 | 1.859 | 23.960 | 45.200 | 80.937 | 104 | 12.42 | 3.27 |
| F | 2 | 1.844 | 25.534 | 45.766 | 81.242 | 113 | 13.52 | 3.56 |
| F | 2 | 1.880 | 27.102 | 45.948 | 81.303 | 115 | 13.87 | 3.62 |
| F | 2 | 1.909 | 29.682 | 47.526 | 82.174 | 142 | 16.92 | 4.47 |
| F | 2 | 1.883 | 28.077 | 46.528 | 81.627 | 125 | 14.99 | 3.94 |
| F | 2 | 1.917 | 29.499 | 47.387 | 82.095 | 139 | 16.65 | 4.39 |
| F | 2 | 1.890 | 23.967 | 44.716 | 80.650 | 95 | 11.49 | 2.99 |
| F | 2 | 1.853 | 26.195 | 45.878 | 81.291 | 115 | 13.73 | 3.61 |
| F | 2 | 1.899 | 23.352 | 44.462 | 80.513 | 90 | 10.99 | 2.86 |
| Ga | 1 | 1.844 | 24.286 | 45.187 | 80.923 | 379 | 3.51 | 0.92 |
| Ga | 1 | 1.859 | 23.618 | 44.903 | 80.763 | 360 | 3.35 | 0.88 |
| Ga | 1 | 1.853 | 24.429 | 45.222 | 80.939 | 381 | 3.52 | 0.93 |
| Ga | 1 | 1.883 | 23.978 | 44.938 | 80.771 | 361 | 3.37 | 0.88 |
| Rh | 2 | 2.019 | 19.005 | 42.673 | 79.570 | 332 | 1.45 | 0.37 |
| Rh | 2 | 2.040 | 17.639 | 42.122 | 79.277 | 284 | 1.25 | 0.32 |
| Tl | 2 | 2.645 | 4.417 | 38.944 | 77.640 | 27 | 0.03 | 0.01 |
| Tl | 2 | 2.696 | 4.944 | 39.012 | 77.674 | 38 | 0.04 | 0.01 |
| Tl | 2 | 2.524 | 8.145 | 39.552 | 77.947 | 127 | 0.15 | 0.04 |
| Tl | 2 | 2.690 | 4.405 | 38.946 | 77.641 | 27 | 0.03 | 0.01 |

### Limits

As a test, six supercells were drawn from the harmonic phonons' own distribution of displacements, with zero-point motion. This is the rms force that the harmonic constants miss in them, as a share of the whole, at the first of 100, 300 and 600 K where it passes 40%. The test's supercell is smaller than the phonons', and has harmonic constants of its own. A large share need not shift an element's mean frequency much.

| T (K) | All atoms of S6 | F | Ga | Rh | Tl |
| --- | --- | --- | --- | --- | --- |
| 300 | 33% | 34% | 28% | 24% | 50% |
| 600 | 54% | 54% | 41% | 32% | 77% |

The motion is harmonic, so the peaks are symmetric. These values have no error bar of their own. In S6 54% of the rms force at 600 K isn't harmonic, so its values at that temperature and above are rough. For Tl in S6 50% of the rms force isn't harmonic at 300 K, so that element's motion is rough from there. No separate long-range electric term is added to the phonons, so the splitting of longitudinal from transverse optical modes is missing at Γ and rough near it. The Tl–F shell has no clear end, as the next distance after 3.269 Å is 3.342 Å. Neutrons are strongly absorbed by natural Rh, and that absorption is left out.

## Optical properties of Tl2GaRhF6 in polymorph S6

It is one ordered structure, in space group P-1.

#### Set-up

The cell has 40 atoms, and these vectors in Å, which fix the axes x, y and z and all fractional coordinates: a₁ = (5.5700, -0.0310, 0.0046); a₂ = (-0.3983, 10.8384, 0.0093); a₃ = (-0.1241, -3.0543, 10.4824). The ground state is that of r²SCAN+rVV10 in VASP, at 600 eV on a 3×2×2 mesh, with 408 valence electrons.

```
       N       E                     dE             d eps       ncg     rms          rms(c)
DAV:   1    -0.708232593921E+03   -0.70823E+03   -0.84705E+00  5272   0.226E+01    0.504E+00
DAV:   2    -0.707975540552E+03    0.25705E+00   -0.29623E+00  5336   0.145E+01    0.319E+00
DAV:   3    -0.707971890589E+03    0.36500E-02   -0.36470E-01  7144   0.362E+00    0.233E+00
DAV:   4    -0.707971366456E+03    0.52413E-03   -0.57876E-02  6896   0.142E+00    0.229E+00
DAV:   5    -0.707968631462E+03    0.27350E-02   -0.17811E-02  7280   0.758E-01    0.205E+00
DAV:   6    -0.707965776139E+03    0.28553E-02   -0.16982E-02  6840   0.792E-01    0.653E-01
DAV:   7    -0.707961780701E+03    0.39954E-02   -0.97854E-03  6584   0.698E-01    0.123E-01
DAV:   8    -0.707962570692E+03   -0.78999E-03   -0.42949E-03  6320   0.277E-01    0.180E-01
DAV:   9    -0.707962566927E+03    0.37648E-05   -0.92562E-04  7024   0.937E-02    0.254E-01
DAV:  10    -0.707962529578E+03    0.37349E-04   -0.20839E-04  4288   0.435E-02    0.265E-01
DAV:  11    -0.707962401000E+03    0.12858E-03   -0.74335E-05  3688   0.272E-02    0.234E-01
DAV:  12    -0.707961691283E+03    0.70972E-03   -0.15148E-04  4608   0.402E-02    0.579E-02
DAV:  13    -0.707961266060E+03    0.42522E-03   -0.84527E-05  4072   0.419E-02    0.207E-01
DAV:  14    -0.707961332636E+03   -0.66576E-04   -0.22978E-05  3232   0.262E-02    0.176E-01
DAV:  15    -0.707961436193E+03   -0.10356E-03   -0.75159E-06  2896   0.180E-02    0.130E-01
DAV:  16    -0.707961586046E+03   -0.14985E-03   -0.48931E-06  2848   0.149E-02    0.643E-02
DAV:  17    -0.707961756865E+03   -0.17082E-03   -0.44190E-06  2752   0.133E-02    0.133E-02
DAV:  18    -0.707961781037E+03   -0.24172E-04   -0.33153E-06  2688   0.117E-02    0.232E-02
DAV:  19    -0.707961759017E+03    0.22020E-04   -0.21465E-06  2688   0.977E-03    0.121E-02
DAV:  20    -0.707961738568E+03    0.20450E-04   -0.16488E-06  2648   0.751E-03    0.331E-03
DAV:  21    -0.707961734369E+03    0.41984E-05   -0.13502E-06  2592   0.696E-03
   1 F= -.70796173E+03 E0= -.70796173E+03  d E =-.325915E-69
```

Its density was then held while many empty bands were found on other meshes. ε₂ is the sum of the squared dipoles of all the vertical transitions at each energy, integrated by tetrahedra, and ε₁ follows from it by the Kramers–Kronig relation. This treats electrons and holes as independent, so it has no excitons, no local fields and no transitions that need a phonon. These are the optical run's main settings.

```
ENCUT = 600
NBANDS = 389
ISMEAR = -5
SIGMA = 0.03
METAGGA = R2SCAN
LUSE_VDW = True
BPARAM = 11.95
CPARAM = 0.0093
ICHARG = 11
LOPTICS = True
OMEGAMAX = 120
NEDOS = 12001
CSHIFT = 1e-06
```

#### Convergence

On the 2×2×2 mesh VASP's real part begins with the static tensor:

```
  frequency dependent      REAL DIELECTRIC FUNCTION (independent particle, no local field effects) density-density
     E(ev)        X           Y           Z          XY          YZ          ZX
    0.000000    6.255872    4.195786    3.748040   -0.415721   -0.598241    0.379926
```

On the 4×2×2 mesh VASP's real part begins with the static tensor:

```
  frequency dependent      REAL DIELECTRIC FUNCTION (independent particle, no local field effects) density-density
     E(ev)        X           Y           Z          XY          YZ          ZX
    0.000000    7.838820    4.279344    3.791930   -0.594471   -0.660343    0.507510
```

| Mesh | Distinct points | Bands | Complete to (eV) | Least direct gap (eV) | ε₁(0) along x | Along y | Along z | Mean |
| --- | --- | --- | --- | --- | --- | --- | --- | --- |
| 2×2×2 | 8 | 400 | 25.17 | 0.844 | 6.256 | 4.196 | 3.748 | 4.733 |
| 4×2×2 | 12 | 400 | 25.17 | 0.844 | 7.839 | 4.279 | 3.792 | 5.303 |

A run is complete up to its top band's lowest level, measured from the valence top. VASP rounds the number of bands up to suit its processors, so two meshes can have unlike numbers. The finer mesh is the one used from here on. As a check, the static limit was also summed directly from the dipoles at the mesh's points, as ε = 1 + (8π e²/V) Σ w r²/ΔE, where r² is the squared dipole as a mean over x, y and z, with e² = 14.400 eV Å, V = 632.86 Å³ and w each point's weight with its spins. That gives 5.326, against 5.303 from VASP. Up to 23 eV, where both runs are complete, this sum is 4.576 on the coarser mesh and 5.168 on the finer. The table shows how this sum and the oscillator strengths build up with the transitions' energy.

| Up to (eV) | ε₁(0) so far | Electrons' worth of strength |
| --- | --- | --- |
| 1 | 1.003 | 0.00 |
| 2 | 1.660 | 0.51 |
| 3 | 2.765 | 3.13 |
| 4 | 3.150 | 5.23 |
| 5 | 3.360 | 7.22 |
| 6 | 3.632 | 11.01 |
| 7 | 3.953 | 17.24 |
| 8 | 4.211 | 23.89 |
| 10 | 4.547 | 36.13 |
| 12 | 4.697 | 44.28 |
| 14 | 4.817 | 53.75 |
| 16 | 4.933 | 65.60 |
| 18 | 5.030 | 78.47 |
| 20 | 5.094 | 88.92 |
| 22 | 5.145 | 99.30 |
| 24 | 5.189 | 109.82 |
| 26 | 5.225 | 120.20 |
| 28 | 5.254 | 129.93 |
| 30 | 5.276 | 138.54 |
| all | 5.326 | 168.23 |

A complete set of bands would give about the cell's 408 electrons, so 240 are missing, all in transitions above 25.17 eV. One electron's strength at the energy ΔE adds (4π e² ħ²/mV)/ΔE² = 2.18 eV²/ΔE² to the static permittivity. So the permittivity here is too low, by at most 240 × 2.18/25.17² = 0.82, and by less as far as those transitions lie higher.

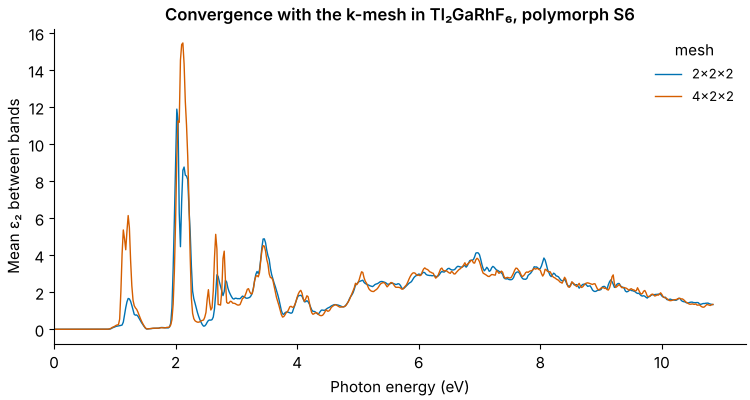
The mean ε₂ of transitions between bands on each k-mesh, as calculated, with no shift and no further smoothing.

#### The gap

The band edges were sought on the finer mesh and in a further run at the held density, at Γ and at the band edges' own points. These are VASP's levels in eV round the gap, where the edges and the least direct gap lie.

```
 k-point     2 :       0.0000    0.0000    0.0000
  band No.  band energies     occupation
    203       2.4961      2.00000
    204       2.5457      2.00000
    205       3.6026      0.00000
    206       3.9974      0.00000
 k-point     1 :       0.5000    0.5000    0.5000
  band No.  band energies     occupation
    203       2.4786      2.00000
    204       2.5420      2.00000
    205       3.3862      0.00000
    206       3.5519      0.00000
```

So r²SCAN+rVV10 has the valence top at Γ and the conduction bottom at (0.5, 0.5, 0.5), and its gap is 3.3862 − 2.5457 = 0.841 eV. The least direct gap is 0.844 eV, at (0.5, 0.5, 0.5).

A semilocal functional tends to make gaps too narrow, so the levels were calculated again in the hybrid HSE06. A gap needs fewer k-points than a spectrum does. It was run at 500 eV on a 3×2×2 mesh, with the band edges' own points added at no weight where the mesh lacks them. r²SCAN was run first with the same settings and no rVV10, to give the starting orbitals and a gap to compare with.

```
 k-point     1 :       0.0000    0.0000    0.0000
  band No.  band energies     occupation
    203       2.5165      2.00000
    204       2.5658      2.00000
    205       3.6334      0.00000
    206       4.0213      0.00000
 k-point     9 :       0.5000    0.3333    0.5000
  band No.  band energies     occupation
    203       2.5034      2.00000
    204       2.5579      2.00000
    205       3.4283      0.00000
    206       3.5720      0.00000
```

Its gap is 3.4283 − 2.5658 = 0.863 eV, and its least direct gap among these few points 0.870 eV. The hybrid then took these settings and cycles.

```
ENCUT = 500
NBANDS = 224
GGA = PE
LHFCALC = True
HFSCREEN = 0.20787
PRECFOCK = Fast
```

```
       N       E                     dE             d eps       ncg     rms          rms(c)
DAV:   1    -0.218326178584E+03   -0.21833E+03   -0.55722E+00  6304   0.135E+01    0.391E+00
DAV:   2    -0.218447146488E+03   -0.12097E+00   -0.71576E-01  5840   0.460E+00    0.308E+00
DAV:   3    -0.218449195342E+03   -0.20489E-02   -0.71342E-02  7632   0.126E+00    0.262E+00
DAV:   4    -0.218443516375E+03    0.56790E-02   -0.52004E-03  4368   0.432E-01    0.202E+00
DAV:   5    -0.218440189106E+03    0.33273E-02   -0.26250E-03  3232   0.295E-01    0.152E+00
DAV:   6    -0.218438660012E+03    0.15291E-02   -0.19296E-03  2944   0.242E-01    0.114E+00
DAV:   7    -0.218438023900E+03    0.63611E-03   -0.16258E-03  2576   0.200E-01    0.859E-01
DAV:   8    -0.218437772088E+03    0.25181E-03   -0.12338E-03  2448   0.202E-01
   1 F= -.21843777E+03 E0= -.21843777E+03  d E =-.121171E-15
```

These are its levels at every point that was run.

```
 k-point     1 :       0.0000    0.0000    0.0000
  band No.  band energies     occupation
    203       1.7910      2.00000
    204       1.8359      2.00000
    205       4.1022      0.00000
    206       4.5155      0.00000
 k-point     2 :       0.3333    0.0000    0.0000
  band No.  band energies     occupation
    203       1.5664      2.00000
    204       1.5987      2.00000
    205       3.8230      0.00000
    206       3.9355      0.00000
 k-point     3 :       0.0000    0.5000    0.0000
  band No.  band energies     occupation
    203       1.8026      2.00000
    204       1.8170      2.00000
    205       4.2788      0.00000
    206       4.3626      0.00000
 k-point     4 :       0.3333    0.5000    0.0000
  band No.  band energies     occupation
    203       1.5588      2.00000
    204       1.6028      2.00000
    205       3.8511      0.00000
    206       3.8908      0.00000
 k-point     5 :       0.0000    0.0000    0.5000
  band No.  band energies     occupation
    203       1.8115      2.00000
    204       1.8143      2.00000
    205       4.2955      0.00000
    206       4.3308      0.00000
 k-point     6 :       0.3333    0.0000    0.5000
  band No.  band energies     occupation
    203       1.5622      2.00000
    204       1.6010      2.00000
    205       3.8490      0.00000
    206       3.8922      0.00000
 k-point     7 :       0.0000    0.5000    0.5000
  band No.  band energies     occupation
    203       1.8057      2.00000
    204       1.8103      2.00000
    205       4.2318      0.00000
    206       4.4777      0.00000
 k-point     8 :       0.3333    0.5000    0.5000
  band No.  band energies     occupation
    203       1.5571      2.00000
    204       1.6044      2.00000
    205       3.7836      0.00000
    206       3.9374      0.00000
 k-point     9 :       0.5000    0.3333    0.5000
  band No.  band energies     occupation
    203       1.4905      2.00000
    204       1.5250      2.00000
    205       3.7297      0.00000
    206       3.9008      0.00000
```

The valence top lies at Γ and the conduction bottom at (0.5, 0.333, 0.5), so the gap is 3.7297 − 1.8359 = 1.894 eV. Among these points the least direct gap is 2.179 eV, at (0.333, 0.5, 0.5). At the same settings the hybrid thus changes the gap by +1.031 eV. Those settings, with no rVV10, a lower cutoff and fewer points, take the gap from r²SCAN+rVV10's 0.841 to 0.863 eV, which no error bar here covers. Against the gap of the spectrum's own bands, HSE06's lies 1.8938 − 0.8405 = 1.0533 eV higher. Moving all their empty levels up by that puts their least direct gap at 0.844 + 1.053 = 1.90 eV.

For an error bar both were run again on a 2×2×1 mesh. First r²SCAN, then HSE06:

```
 k-point     1 :       0.0000    0.0000    0.0000
  band No.  band energies     occupation
    203       2.5060      2.00000
    204       2.5518      2.00000
    205       3.6243      0.00000
    206       4.0117      0.00000
 k-point     5 :       0.5000    0.3333    0.5000
  band No.  band energies     occupation
    203       2.4875      2.00000
    204       2.5424      2.00000
    205       3.4364      0.00000
    206       3.5807      0.00000
```

```
 k-point     1 :       0.0000    0.0000    0.0000
  band No.  band energies     occupation
    203       1.7752      2.00000
    204       1.8182      2.00000
    205       4.1188      0.00000
    206       4.5337      0.00000
 k-point     5 :       0.5000    0.3333    0.5000
  band No.  band energies     occupation
    203       1.4870      2.00000
    204       1.5125      2.00000
    205       3.7104      0.00000
    206       3.8813      0.00000
```

Here the gaps are 3.4364 − 2.5518 = 0.885 eV and 3.7104 − 1.8182 = 1.892 eV, so the hybrid's change is +1.008 eV. HSE06's gaps on the two meshes differ by |1.8938 − 1.8922| = 0.0016 eV.

Heavy atoms' orbitals make up part of the band edges, so r²SCAN was also run with spinors and spin–orbit coupling, self-consistently on a 2×1×1 mesh with the band edges' own points added. These are the edges without the coupling, and then with it, where each level holds one electron.

```
 k-point     1 :       0.0000    0.0000    0.0000
  band No.  band energies     occupation
    203       2.5049      2.00000
    204       2.5509      2.00000
    205       3.6233      0.00000
    206       4.0107      0.00000
 k-point     3 :       0.5000    0.3333    0.5000
  band No.  band energies     occupation
    203       2.4864      2.00000
    204       2.5413      2.00000
    205       3.4347      0.00000
    206       3.5790      0.00000
```

```
 k-point     1 :       0.0000    0.0000    0.0000
  band No.  band energies     occupation
    405       2.5354      1.00000
    406       2.5354      1.00000
    407       2.5647      1.00000
    408       2.5647      1.00000
    409       3.5976      0.00000
    410       3.5976      0.00000
    411       3.9891      0.00000
    412       3.9891      0.00000
 k-point     3 :       0.5000    0.3333    0.5000
  band No.  band energies     occupation
    405       2.4735      1.00000
    406       2.4735      1.00000
    407       2.5236      1.00000
    408       2.5236      1.00000
    409       3.4065      0.00000
    410       3.4065      0.00000
    411       3.5530      0.00000
    412       3.5530      0.00000
```

The gap goes from 3.4347 − 2.5509 = 0.884 eV to 3.4065 − 2.5647 = 0.842 eV, a change of -0.042 eV. Added to HSE06's gap, that gives 1.85 eV. The spectrum below leaves the coupling out.

#### Which transitions are allowed

A transition's oscillator strength along an axis is f = ΔE |r|² / (ħ²/2m), with r the dipole between its two states, read from VASP's file WAVEDER. It is added up over degenerate levels, for one spin. ħ²/2m is 3.810 eV Å². Here and below, physical constants are CODATA's. V1 is the highest filled band and C1 the lowest empty one. Here a transition counts as allowed if f reaches 0.05 along some axis, as forbidden if it stays under 0.001, and as weak in between. These are the lowest at the points of the further run, among those from at most the 11 highest filled bands to at most the 7 lowest empty ones, with r²SCAN+rVV10's own energies.

At (0.5, 0.5, 0.5):

| ΔE (eV) | From | To | r² along x, y, z (Å²) | f along x | f along y | f along z | Kind |
| --- | --- | --- | --- | --- | --- | --- | --- |
| 0.844 | V1 (Rh d 92%) | C1 (Rh d 81%) | 0.0000, 0.0000, 0.0000 | 0.0000 | 0.0000 | 0.0000 | forbidden |
| 0.908 | V2 (Rh d 93%) | C1 (Rh d 81%) | 0.0010, 0.0001, 0.0061 | 0.0003 | 0.0000 | 0.0015 | weak |
| 1.010 | V1 (Rh d 92%) | C2 (Rh d 78% and F p 12%) | 0.0001, 0.0149, 0.0130 | 0.0000 | 0.0040 | 0.0034 | weak |
| 1.073 | V2 (Rh d 93%) | C2 (Rh d 78% and F p 12%) | 0.0000, 0.0000, 0.0000 | 0.0000 | 0.0000 | 0.0000 | forbidden |
| 1.085 | V3 (Rh d 87%) | C1 (Rh d 81%) | 0.0000, 0.0000, 0.0000 | 0.0000 | 0.0000 | 0.0000 | forbidden |
| 1.130 | V4 (Rh d 89%) | C1 (Rh d 81%) | 0.0372, 0.1191, 0.0535 | 0.0110 | 0.0353 | 0.0159 | weak |
| 1.251 | V3 (Rh d 87%) | C2 (Rh d 78% and F p 12%) | 0.0020, 0.0214, 0.0122 | 0.0006 | 0.0070 | 0.0040 | weak |
| 1.296 | V4 (Rh d 89%) | C2 (Rh d 78% and F p 12%) | 0.0000, 0.0000, 0.0000 | 0.0000 | 0.0000 | 0.0000 | forbidden |
| 1.459 | V5 (Rh d 88% and F p 10%) | C1 (Rh d 81%) | 0.0000, 0.0000, 0.0000 | 0.0000 | 0.0000 | 0.0000 | forbidden |
| 1.484 | V6 (Rh d 90%) | C1 (Rh d 81%) | 0.0001, 0.0004, 0.0006 | 0.0000 | 0.0001 | 0.0003 | forbidden |
| 1.624 | V5 (Rh d 88% and F p 10%) | C2 (Rh d 78% and F p 12%) | 0.0000, 0.0078, 0.0150 | 0.0000 | 0.0033 | 0.0064 | weak |
| 1.650 | V6 (Rh d 90%) | C2 (Rh d 78% and F p 12%) | 0.0000, 0.0000, 0.0000 | 0.0000 | 0.0000 | 0.0000 | forbidden |

At Γ:

| ΔE (eV) | From | To | r² along x, y, z (Å²) | f along x | f along y | f along z | Kind |
| --- | --- | --- | --- | --- | --- | --- | --- |
| 1.057 | V1 (Rh d 91%) | C1 (Rh d 74%) | 0.0000, 0.0000, 0.0000 | 0.0000 | 0.0000 | 0.0000 | forbidden |
| 1.106 | V2 (Rh d 92%) | C1 (Rh d 74%) | 0.1375, 0.0018, 0.0004 | 0.0399 | 0.0005 | 0.0001 | weak |
| 1.135 | V3 (Rh d 92%) | C1 (Rh d 74%) | 0.0000, 0.0000, 0.0000 | 0.0000 | 0.0000 | 0.0000 | forbidden |
| 1.140 | V4 (Rh d 93%) | C1 (Rh d 74%) | 0.3593, 0.0025, 0.0002 | 0.1075 | 0.0008 | 0.0001 | allowed |
| 1.452 | V1 (Rh d 91%) | C2 (Rh d 72% and F p 13%) | 0.0813, 0.0001, 0.0011 | 0.0310 | 0.0000 | 0.0004 | weak |
| 1.501 | V2 (Rh d 92%) | C2 (Rh d 72% and F p 13%) | 0.0000, 0.0000, 0.0000 | 0.0000 | 0.0000 | 0.0000 | forbidden |
| 1.529 | V3 (Rh d 92%) | C2 (Rh d 72% and F p 13%) | 0.4331, 0.0021, 0.0016 | 0.1739 | 0.0008 | 0.0006 | allowed |
| 1.535 | V4 (Rh d 93%) | C2 (Rh d 72% and F p 13%) | 0.0000, 0.0000, 0.0000 | 0.0000 | 0.0000 | 0.0000 | forbidden |
| 1.726 | V5 (Rh d 88% and F p 10%) | C1 (Rh d 74%) | 0.0000, 0.0000, 0.0000 | 0.0000 | 0.0000 | 0.0000 | forbidden |
| 1.750 | V6 (Rh d 88%) | C1 (Rh d 74%) | 0.0071, 0.0167, 0.0171 | 0.0033 | 0.0077 | 0.0079 | weak |
| 1.771 | V1 (Rh d 91%) | C3 (Rh d 85% and F p 11%) | 0.0003, 0.0018, 0.0073 | 0.0001 | 0.0008 | 0.0034 | weak |
| 1.821 | V2 (Rh d 92%) | C3 (Rh d 85% and F p 11%) | 0.0000, 0.0000, 0.0000 | 0.0000 | 0.0000 | 0.0000 | forbidden |

At (0.5, 0.333, 0.5):

| ΔE (eV) | From | To | r² along x, y, z (Å²) | f along x | f along y | f along z | Kind |
| --- | --- | --- | --- | --- | --- | --- | --- |
| 0.862 | V1 (Rh d 92%) | C1 (Rh d 80%) | 0.0000, 0.0000, 0.0007 | 0.0000 | 0.0000 | 0.0001 | forbidden |
| 0.917 | V2 (Rh d 93%) | C1 (Rh d 80%) | 0.0009, 0.0002, 0.0047 | 0.0002 | 0.0001 | 0.0011 | weak |
| 1.009 | V1 (Rh d 92%) | C2 (Rh d 78% and F p 12%) | 0.0000, 0.0104, 0.0087 | 0.0000 | 0.0028 | 0.0023 | weak |
| 1.064 | V2 (Rh d 93%) | C2 (Rh d 78% and F p 12%) | 0.0000, 0.0003, 0.0004 | 0.0000 | 0.0001 | 0.0001 | forbidden |
| 1.100 | V3 (Rh d 87%) | C1 (Rh d 80%) | 0.0005, 0.0039, 0.0010 | 0.0001 | 0.0011 | 0.0003 | weak |
| 1.143 | V4 (Rh d 89%) | C1 (Rh d 80%) | 0.0315, 0.0940, 0.0466 | 0.0095 | 0.0282 | 0.0140 | weak |
| 1.247 | V3 (Rh d 87%) | C2 (Rh d 78% and F p 12%) | 0.0021, 0.0191, 0.0117 | 0.0007 | 0.0063 | 0.0038 | weak |
| 1.290 | V4 (Rh d 89%) | C2 (Rh d 78% and F p 12%) | 0.0025, 0.0017, 0.0021 | 0.0008 | 0.0006 | 0.0007 | forbidden |
| 1.474 | V5 (Rh d 88%) | C1 (Rh d 80%) | 0.0002, 0.0003, 0.0000 | 0.0001 | 0.0001 | 0.0000 | forbidden |
| 1.497 | V6 (Rh d 89%) | C1 (Rh d 80%) | 0.0001, 0.0002, 0.0009 | 0.0000 | 0.0001 | 0.0003 | forbidden |
| 1.622 | V5 (Rh d 88%) | C2 (Rh d 78% and F p 12%) | 0.0000, 0.0061, 0.0130 | 0.0000 | 0.0026 | 0.0055 | weak |
| 1.644 | V6 (Rh d 89%) | C2 (Rh d 78% and F p 12%) | 0.0000, 0.0000, 0.0001 | 0.0000 | 0.0000 | 0.0000 | forbidden |

The lowest transition, at (0.5, 0.5, 0.5), goes from Rh d 92% to Rh d 81%. It is forbidden. The lowest allowed one at the points listed lies 0.296 eV higher, at Γ.

#### The spectrum

These are rows of VASP's imaginary part, every 0.1 eV and then every 0.5, on the 4×2×2 mesh, from just under the gap, before any shift.

```
  frequency dependent IMAGINARY DIELECTRIC FUNCTION (independent particle, no local field effects) density-density
     E(ev)      X         Y         Z        XY        YZ        ZX
    0.600000    0.000000    0.000000    0.000000    0.000000    0.000000    0.000000
    0.700000    0.000000    0.000000    0.000000    0.000000    0.000000    0.000000
    0.800000    0.000000    0.000000    0.000000    0.000000    0.000000    0.000000
    0.900000    0.014901    0.005086    0.015838   -0.003443    0.004043    0.005023
    1.000000    0.376360    0.036920    0.074206   -0.033704    0.005098    0.043103
    1.100000    5.028144    0.555936    0.276021   -0.643308   -0.341684    0.442849
    1.200000   14.385870    0.835942    0.450482   -0.840547   -0.559669    0.471853
    1.300000    4.275121    0.225944    0.120965   -0.470151   -0.151859    0.317954
    1.400000    2.104777    0.099508    0.053306   -0.222341   -0.067962    0.152855
    1.500000    0.233376    0.014126    0.014488   -0.026539   -0.001566    0.018407
    1.600000    0.011350    0.033935    0.079484   -0.003056    0.048381    0.004252
    1.700000    0.039424    0.046262    0.090039   -0.014233    0.058630    0.003073
    1.800000    0.053913    0.073584    0.107751   -0.026696    0.077000   -0.005545
    1.900000    0.163149    0.138003    0.075104    0.045123   -0.065991   -0.032225
    2.000000   15.901478    1.178141    0.703194   -3.016576   -0.790406    2.044185
    2.100000   44.244714    1.955790    1.035359   -8.091920   -1.309811    5.675104
    2.200000   26.471415    1.080780    0.829198   -3.305828   -0.826896    3.678382
    2.300000    1.525834    0.082758    0.082865   -0.130922   -0.037563    0.285236
    2.400000    0.893539    0.196343    0.124869   -0.023471   -0.003137    0.087176
    2.500000    1.470839    0.796843    0.441714   -0.442485   -0.506579    0.366858
    2.600000    1.465496    1.262415    0.738463   -0.595944   -0.798003    0.449160
    2.700000    1.620333    1.475118    0.879562   -0.562849   -1.037430    0.373791
    2.800000    4.545164    5.399982    3.146101   -3.459059   -3.940218    2.619786
    2.900000    1.822173    1.721406    1.026335    0.207510   -1.139061   -0.061926
    3.000000    1.015926    1.910669    1.097631    0.638218   -1.312312   -0.385652
    3.100000    2.418796    1.620548    0.928371   -0.319068   -1.119943    0.208247
    3.200000    4.402577    1.432245    0.805440   -1.260604   -0.930365    0.984257
    3.300000    3.801209    2.694336    1.439977    0.398670   -1.790112   -0.211724
    3.400000    4.079523    4.523815    2.555053    2.094935   -3.116983   -1.508702
    3.500000    4.098118    4.558316    2.553833    2.464569   -3.109406   -1.636987
    3.600000    2.832131    3.441135    1.801808    1.431309   -2.176597   -0.922885
    3.700000    1.337744    1.579296    0.958769    0.564085   -0.838821   -0.325894
    3.800000    1.349701    0.581516    0.386811    0.001341   -0.075909    0.061840
    3.900000    2.341765    0.823123    0.577299    0.369412   -0.070878    0.222058
    4.000000    1.577838    2.233094    1.388683    0.866528   -1.264274   -0.585070
    4.100000    1.548778    2.102624    1.277351    0.634744   -1.108180   -0.414961
    4.200000    1.865411    1.507006    1.019903    0.440299   -0.662279   -0.337739
    4.300000    1.230998    0.759630    0.681675    0.149295   -0.118579   -0.084733
    4.400000    1.070182    0.672448    0.474446    0.131149   -0.143605    0.040708
    4.500000    1.250775    1.017706    0.595328    0.138000   -0.369346    0.060602
    4.600000    1.544239    1.376687    0.934206    0.185207   -0.494256    0.207148
    4.700000    1.481787    1.253997    0.840854    0.322121   -0.329507    0.153559
    4.800000    1.509487    1.409765    0.900639    0.462991   -0.171627    0.198036
    4.900000    2.478221    1.972082    1.279322    0.282568   -0.552978    0.362588
    5.000000    2.492742    2.989255    2.029225    0.247597   -1.234222    0.703754
    5.100000    2.148309    4.018034    2.199847    0.154944   -1.734172    0.717235
    5.200000    1.659320    2.971821    1.730738    0.299858   -0.964237    0.377202
    5.300000    1.548100    3.306217    1.560438    0.047451   -0.820292    0.316370
    5.400000    1.914642    3.859007    1.741030   -0.017912   -0.880861    0.320426
    5.500000    1.835128    3.251009    2.007390    0.260487   -0.835297    0.000687
    5.600000    1.793148    3.179211    2.054155    0.413965   -0.537618   -0.176080
    5.700000    1.854480    2.901869    1.969577    0.370607   -0.154533   -0.021527
    5.800000    2.192682    2.567303    2.380778    0.082750   -0.208153    0.041441
    5.900000    2.575162    2.929456    3.593378    0.026750   -0.502766    0.049537
    6.000000    2.830567    3.096748    2.886614    0.251217   -0.131204    0.030229
    6.100000    3.235266    3.435062    3.312011   -0.123508   -0.257041    0.337615
    6.200000    2.908068    2.991785    3.375421   -0.035639   -0.015146    0.299358
    6.300000    2.855171    2.523079    3.085397   -0.119041    0.087618    0.170261
    6.400000    3.257048    2.844872    3.451696   -0.113483    0.282041    0.156144
    6.500000    3.932682    2.342501    2.918839   -0.284718    0.253806    0.053928
    6.600000    3.499670    2.651439    2.803694   -0.350199    0.567506   -0.025330
    6.700000    3.611025    2.958703    3.399424   -0.491862    0.834781   -0.204648
    6.800000    3.311448    3.277484    4.006548   -0.185345    0.863122   -0.173095
    6.900000    3.001033    3.429638    4.331738    0.153645    1.198396    0.136096
    7.000000    2.660908    3.676580    4.654910   -0.085976    1.346273    0.045005
    7.100000    2.351278    3.085140    3.385486   -0.204257    0.458742   -0.074773
    7.200000    2.340842    3.083707    3.522974   -0.090313    0.620247    0.008767
    7.300000    2.512214    3.069923    3.670569   -0.136660    0.865306    0.006359
    7.400000    2.258095    3.108078    3.255022    0.034723    0.922590    0.070058
    7.500000    2.439646    2.849695    3.002545    0.021171    0.443562   -0.169588
    7.600000    2.624994    3.231430    4.081360   -0.215793    0.585236   -0.169144
    7.700000    2.174226    2.813041    3.502024   -0.017327    0.793566   -0.158733
    7.800000    2.854940    2.779235    3.532773   -0.318087    0.610831   -0.076785
    7.900000    3.409010    2.815508    3.622428   -0.262235    0.773160   -0.120648
    8.000000    2.877531    3.191291    3.565766   -0.016690    0.809407    0.100372
    8.100000    3.021315    2.849552    3.664888   -0.347651    0.641982    0.139291
    8.200000    2.506039    2.735776    3.281087   -0.309038    0.506136    0.093862
    8.300000    2.477120    2.756994    2.725627   -0.171139    0.277633    0.151147
    8.400000    2.911944    2.795720    2.826712   -0.052093    0.601600   -0.126109
    8.500000    2.016122    2.348670    2.666519   -0.059736    0.309652   -0.259785
    8.600000    1.999662    2.334682    2.570176   -0.237467    0.306095   -0.032384
    8.700000    1.653402    2.519540    2.727200   -0.187158    0.501728   -0.169078
    8.800000    1.884371    2.870680    2.711633   -0.077070    0.530827   -0.215338
    8.900000    1.916067    2.574576    2.922263   -0.050739    0.635184   -0.020111
    9.000000    1.806434    2.311728    2.574259   -0.157437    0.544388   -0.215236
    9.100000    1.831737    2.149269    2.453571   -0.099424    0.536854   -0.062364
    9.200000    2.884558    2.618042    3.529480   -0.486800    1.160610   -0.898673
    9.300000    2.149055    2.382152    2.774105   -0.068113    0.507669   -0.242684
    9.400000    1.812514    2.371017    2.494377   -0.003466    0.374356   -0.024027
    9.500000    1.768112    2.299428    2.518661   -0.044217    0.364914    0.003323
    9.600000    1.919273    2.543883    2.473977   -0.166442   -0.005643    0.089825
    9.700000    1.954265    2.014985    2.219327   -0.015043    0.019053   -0.041961
    9.800000    1.493454    1.821754    1.984267   -0.115917   -0.004529    0.059216
    9.900000    1.754239    1.773945    1.897893   -0.114156   -0.018221    0.072057
   10.000000    1.814153    1.765698    2.065586    0.003738    0.125713    0.115594
   10.100000    1.540680    1.489628    1.818342    0.017511    0.131057   -0.089288
   10.200000    1.406201    1.530011    1.839475    0.044522    0.095471   -0.085726
   10.300000    1.641773    1.660069    1.694167    0.008624    0.115125    0.022747
   10.400000    1.385979    1.468614    1.498644    0.068840    0.170548    0.073474
   10.500000    1.380357    1.296999    1.446278    0.021640    0.172668    0.052960
   10.600000    1.343349    1.162302    1.411331    0.050260    0.082008    0.066700
   10.700000    1.237568    1.050548    1.339087   -0.029614    0.095670    0.034003
   10.800000    1.303602    1.251065    1.272897   -0.004212    0.178165   -0.042008
   11.000000    1.414019    1.220015    1.282563   -0.005675    0.109765    0.086428
   11.500000    1.051651    1.173356    1.100817   -0.041730    0.049727   -0.012865
   12.000000    1.036447    1.044741    1.101307    0.009671    0.063397    0.088617
   12.500000    1.088773    1.162014    1.082050   -0.008287    0.077317    0.057500
   13.000000    0.969202    1.239024    1.295704    0.032358    0.034164    0.044393
   13.500000    1.379762    1.534201    1.433089    0.173523   -0.025461   -0.026259
   14.000000    1.332564    1.517431    1.284255    0.154334   -0.107032   -0.005420
   14.500000    1.495159    1.557875    1.644508    0.231833   -0.251226   -0.078419
   15.000000    1.264398    1.340300    1.304157   -0.014905   -0.083507   -0.050046
   15.500000    1.317768    1.343277    1.262249   -0.058449   -0.090391    0.021776
   16.000000    1.277369    1.482000    1.316395   -0.004498   -0.060758    0.044338
   16.500000    1.295744    1.386082    1.352848   -0.018078   -0.071674   -0.002967
   17.000000    1.157104    1.296340    1.277269    0.094583   -0.047848   -0.068955
   17.500000    1.398274    1.358047    1.272021    0.037212   -0.036634   -0.028031
   18.000000    1.179601    1.259338    1.294612   -0.022728    0.010995   -0.006190
   18.500000    1.074871    1.060231    1.018573    0.070937   -0.038471    0.012537
   19.000000    0.834313    0.863338    0.864521    0.022614   -0.034065   -0.026961
   19.500000    0.888887    0.902415    0.919153   -0.015997    0.003962   -0.045287
   20.000000    0.842186    0.857544    0.848386   -0.032352   -0.037163    0.062453
   20.500000    0.874493    0.888455    0.873930    0.021009    0.070013   -0.029243
   21.000000    0.806392    0.834261    0.821264    0.040408    0.014359   -0.004432
   21.500000    0.864716    0.839557    0.848372   -0.040869    0.037756   -0.013887
   22.000000    0.792369    0.706596    0.815755   -0.013495    0.015331    0.032075
   22.500000    0.796794    0.771473    0.797419   -0.053129   -0.013460    0.031237
   23.000000    0.800899    0.786487    0.757152   -0.030612    0.000529   -0.004771
   23.500000    0.803691    0.767323    0.749321   -0.048823    0.000218    0.013740
```

Every transition under 30 eV was moved up by the 1.053 eV that brings the gap to HSE06's, with its dipole kept, and ε₁ was found again. That takes the mean static permittivity from 5.30 to 4.33, with principal values from 3.06 to 6.00.

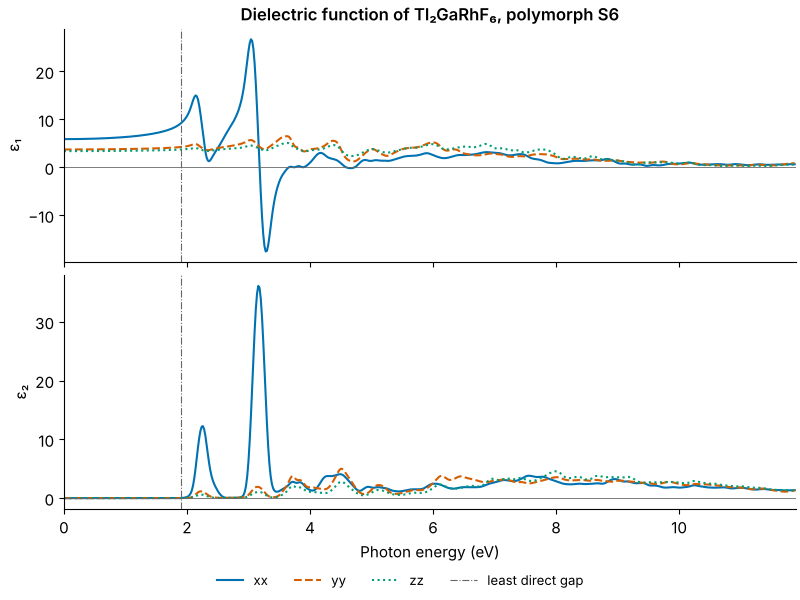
The real (top) and imaginary (bottom) diagonal parts of the dielectric tensor from independent transitions in r²SCAN+rVV10, moved up by 1.05 eV to HSE06's gap, smoothed by 0.05 eV.

The table gives the tensor that results, in the axes above, each value as a mean over 0.02 eV. The complex index is n + ik = √ε, the absorption coefficient is α = 4πk/λ, and the reflectance face on is |(√ε − 1)/(√ε + 1)|². In the table n, k and α are those of the mean of the tensor's diagonal, and R is the mean over its three principal polarisations.

| Energy (eV) | ε₁ xx | ε₁ yy | ε₁ zz | ε₁ xy | ε₁ xz | ε₁ yz | ε₂ xx | ε₂ yy | ε₂ zz | ε₂ xy | ε₂ xz | ε₂ yz | n | k | α (1/µm) | R (%) |
| --- | --- | --- | --- | --- | --- | --- | --- | --- | --- | --- | --- | --- | --- | --- | --- | --- |
| 0.0 | 5.88 | 3.72 | 3.38 | -0.36 | 0.32 | -0.46 | 0.00 | 0.00 | 0.00 | 0.00 | 0.00 | 0.00 | 2.080 | 0.000 | 0.00 | 12.0 |
| 0.5 | 5.98 | 3.74 | 3.39 | -0.38 | 0.33 | -0.47 | 0.00 | 0.00 | 0.00 | 0.00 | 0.00 | 0.00 | 2.091 | 0.000 | 0.00 | 12.1 |
| 0.9 | 6.23 | 3.79 | 3.43 | -0.41 | 0.36 | -0.49 | 0.00 | 0.00 | 0.00 | 0.00 | 0.00 | 0.00 | 2.117 | 0.000 | 0.00 | 12.4 |
| 1.0 | 6.32 | 3.81 | 3.44 | -0.42 | 0.37 | -0.50 | 0.00 | 0.00 | 0.00 | 0.00 | 0.00 | 0.00 | 2.127 | 0.000 | 0.00 | 12.6 |
| 1.1 | 6.43 | 3.83 | 3.45 | -0.43 | 0.38 | -0.51 | 0.00 | 0.00 | 0.00 | 0.00 | 0.00 | 0.00 | 2.138 | 0.000 | 0.00 | 12.7 |
| 1.2 | 6.56 | 3.86 | 3.47 | -0.45 | 0.39 | -0.52 | 0.00 | 0.00 | 0.00 | 0.00 | 0.00 | 0.00 | 2.152 | 0.000 | 0.00 | 12.9 |
| 1.3 | 6.72 | 3.89 | 3.49 | -0.47 | 0.41 | -0.54 | 0.00 | 0.00 | 0.00 | 0.00 | 0.00 | 0.00 | 2.168 | 0.000 | 0.00 | 13.1 |
| 1.4 | 6.91 | 3.92 | 3.51 | -0.50 | 0.42 | -0.55 | 0.00 | 0.00 | 0.00 | 0.00 | 0.00 | 0.00 | 2.186 | 0.000 | 0.00 | 13.3 |
| 1.5 | 7.14 | 3.96 | 3.53 | -0.53 | 0.45 | -0.57 | 0.00 | 0.00 | 0.00 | 0.00 | 0.00 | 0.00 | 2.208 | 0.000 | 0.00 | 13.6 |
| 1.6 | 7.43 | 4.00 | 3.56 | -0.57 | 0.48 | -0.60 | 0.00 | 0.00 | 0.00 | 0.00 | 0.00 | 0.00 | 2.236 | 0.000 | 0.00 | 13.9 |
| 1.7 | 7.81 | 4.06 | 3.60 | -0.61 | 0.51 | -0.62 | 0.00 | 0.00 | 0.00 | 0.00 | 0.00 | 0.00 | 2.270 | 0.000 | 0.00 | 14.3 |
| 1.8 | 8.32 | 4.13 | 3.64 | -0.68 | 0.56 | -0.66 | 0.00 | 0.00 | 0.00 | 0.00 | 0.00 | 0.00 | 2.316 | 0.000 | 0.00 | 14.8 |
| 1.9 | 9.09 | 4.22 | 3.71 | -0.78 | 0.63 | -0.71 | 0.00 | 0.00 | 0.00 | 0.00 | 0.00 | 0.00 | 2.382 | 0.000 | 0.00 | 15.5 |
| 2.0 | 10.50 | 4.39 | 3.81 | -0.95 | 0.76 | -0.81 | 0.14 | 0.02 | 0.06 | -0.02 | 0.03 | 0.01 | 2.497 | 0.015 | 0.30 | 16.7 |
| 2.1 | 13.53 | 4.73 | 3.93 | -1.33 | 1.01 | -1.06 | 0.60 | 0.06 | 0.06 | 0.01 | 0.05 | 0.01 | 2.720 | 0.044 | 0.94 | 18.8 |
| 2.2 | 13.13 | 4.39 | 3.80 | -1.00 | 0.75 | -0.85 | 13.01 | 1.74 | 0.87 | -1.91 | 1.28 | -1.18 | 2.821 | 0.922 | 20.56 | 22.3 |
| 2.3 | -0.01 | 3.42 | 3.31 | 0.06 | 0.11 | -0.16 | 12.97 | 1.11 | 0.58 | -1.74 | 1.17 | -0.76 | 1.951 | 1.252 | 29.19 | 21.8 |
| 2.4 | 2.30 | 3.76 | 3.49 | -0.06 | 0.18 | -0.36 | 3.14 | 0.15 | 0.08 | -0.32 | 0.22 | -0.10 | 1.812 | 0.311 | 7.56 | 11.9 |
| 2.5 | 3.85 | 4.00 | 3.64 | -0.30 | 0.34 | -0.50 | 1.10 | 0.05 | 0.03 | -0.12 | 0.08 | -0.04 | 1.960 | 0.100 | 2.54 | 10.7 |
| 2.6 | 6.30 | 4.25 | 3.80 | -0.63 | 0.57 | -0.62 | 0.00 | 0.02 | 0.04 | 0.00 | 0.00 | 0.03 | 2.187 | 0.005 | 0.13 | 13.5 |
| 2.7 | 8.30 | 4.43 | 3.87 | -0.93 | 0.79 | -0.77 | 0.03 | 0.05 | 0.10 | -0.01 | 0.00 | 0.07 | 2.352 | 0.013 | 0.34 | 15.4 |
| 2.8 | 10.51 | 4.66 | 3.98 | -1.30 | 1.06 | -0.92 | 0.05 | 0.07 | 0.10 | -0.02 | 0.00 | 0.07 | 2.526 | 0.015 | 0.42 | 17.1 |
| 2.9 | 14.14 | 4.96 | 4.10 | -1.92 | 1.54 | -1.23 | 0.08 | 0.10 | 0.09 | 0.01 | -0.02 | 0.02 | 2.781 | 0.017 | 0.49 | 19.3 |
| 3.0 | 24.68 | 5.64 | 4.53 | -4.10 | 3.05 | -1.65 | 1.98 | 0.26 | 0.16 | -0.35 | 0.26 | -0.15 | 3.410 | 0.118 | 3.57 | 23.3 |
| 3.1 | 24.83 | 5.29 | 4.29 | -3.57 | 2.87 | -1.36 | 30.44 | 2.16 | 1.07 | -7.18 | 4.50 | -1.42 | 3.709 | 1.513 | 47.54 | 27.1 |
| 3.2 | -9.14 | 3.90 | 3.73 | 3.64 | -1.66 | -0.44 | 37.75 | 2.02 | 1.18 | -6.27 | 5.30 | -1.45 | 2.565 | 2.661 | 86.31 | 31.2 |
| 3.3 | -22.19 | 3.78 | 3.43 | 4.11 | -3.44 | -0.22 | 8.93 | 0.36 | 0.30 | -1.30 | 1.44 | -0.27 | 0.684 | 2.337 | 78.16 | 36.5 |
| 3.4 | -7.52 | 4.87 | 4.10 | 1.80 | -1.46 | -0.94 | 1.03 | 0.11 | 0.07 | -0.06 | 0.17 | -0.03 | 0.745 | 0.271 | 9.32 | 39.5 |
| 3.5 | -2.76 | 5.79 | 4.63 | 0.67 | -0.55 | -1.68 | 1.08 | 0.24 | 0.14 | -0.04 | 0.06 | -0.03 | 1.604 | 0.152 | 5.38 | 34.1 |
| 3.6 | -1.06 | 5.96 | 4.73 | 0.56 | -0.44 | -1.73 | 2.10 | 2.37 | 1.24 | -1.53 | 1.11 | -1.58 | 1.863 | 0.511 | 18.64 | 20.2 |
| 3.7 | 0.80 | 7.01 | 5.40 | -0.17 | 0.17 | -2.62 | 3.89 | 5.84 | 3.13 | -3.84 | 2.72 | -4.13 | 2.296 | 0.933 | 35.00 | 19.1 |
| 3.8 | 1.07 | 5.24 | 4.49 | 0.98 | -0.55 | -1.25 | 1.80 | 1.80 | 1.08 | -0.57 | 0.43 | -1.26 | 1.939 | 0.402 | 15.50 | 14.3 |
| 3.9 | -0.44 | 2.66 | 2.93 | 3.23 | -2.24 | 0.74 | 1.52 | 1.70 | 1.10 | 0.10 | -0.02 | -1.16 | 1.406 | 0.511 | 20.20 | 31.0 |
| 4.0 | 0.75 | 3.91 | 3.62 | 1.94 | -1.34 | -0.20 | 1.30 | 1.86 | 1.07 | 0.50 | -0.28 | -1.23 | 1.712 | 0.412 | 16.69 | 19.1 |
| 4.1 | 2.62 | 3.83 | 3.60 | 0.82 | -0.57 | -0.11 | 1.31 | 1.66 | 0.98 | 0.33 | -0.18 | -1.14 | 1.864 | 0.353 | 14.67 | 10.9 |
| 4.2 | 3.30 | 4.23 | 3.83 | 0.91 | -0.53 | -0.31 | 3.15 | 1.52 | 0.88 | -0.66 | 0.48 | -1.05 | 2.000 | 0.463 | 19.71 | 14.9 |
| 4.3 | 1.75 | 5.17 | 4.36 | 2.56 | -1.75 | -0.93 | 3.57 | 1.39 | 0.79 | -0.79 | 0.64 | -0.91 | 1.998 | 0.480 | 20.91 | 20.0 |
| 4.4 | 1.63 | 5.37 | 4.57 | 2.73 | -1.89 | -1.06 | 3.75 | 3.15 | 1.73 | 1.15 | -0.74 | -2.08 | 2.082 | 0.691 | 30.82 | 21.1 |
| 4.5 | 0.92 | 3.93 | 3.73 | 1.49 | -0.90 | 0.02 | 4.26 | 5.93 | 3.34 | 3.01 | -2.21 | -4.16 | 2.025 | 1.113 | 50.79 | 22.8 |
| 4.6 | -0.33 | 1.65 | 2.47 | -0.39 | 0.40 | 1.75 | 3.01 | 3.71 | 2.06 | 1.70 | -1.15 | -2.50 | 1.491 | 0.981 | 45.76 | 21.2 |
| 4.7 | -0.30 | 1.00 | 2.29 | -0.58 | 0.53 | 2.20 | 2.18 | 2.30 | 1.26 | 0.83 | -0.49 | -1.33 | 1.257 | 0.761 | 36.25 | 20.5 |
| 4.8 | 0.81 | 1.69 | 2.62 | -0.36 | 0.39 | 1.73 | 0.87 | 0.84 | 0.54 | 0.23 | -0.11 | -0.33 | 1.337 | 0.281 | 13.66 | 10.2 |
| 4.9 | 1.76 | 3.04 | 3.41 | 0.35 | 0.10 | 0.86 | 1.83 | 0.65 | 0.48 | 0.07 | 0.17 | -0.06 | 1.680 | 0.293 | 14.58 | 8.7 |
| 5.0 | 1.09 | 4.02 | 3.95 | 0.51 | -0.51 | -0.05 | 1.58 | 1.29 | 0.83 | 0.52 | -0.13 | -0.52 | 1.773 | 0.348 | 17.63 | 10.9 |
| 5.1 | 1.63 | 3.25 | 3.49 | 0.06 | 0.00 | 0.63 | 2.19 | 2.44 | 1.56 | 0.88 | -0.67 | -1.39 | 1.769 | 0.583 | 30.13 | 13.3 |
| 5.2 | 1.73 | 2.64 | 3.21 | -0.15 | 0.20 | 1.07 | 1.63 | 2.15 | 1.31 | 0.71 | -0.43 | -1.16 | 1.669 | 0.508 | 26.79 | 12.0 |
| 5.3 | 1.26 | 2.48 | 3.10 | -0.33 | 0.42 | 1.24 | 1.25 | 0.73 | 0.61 | 0.15 | -0.18 | -0.17 | 1.536 | 0.281 | 15.12 | 7.8 |
| 5.4 | 1.71 | 3.22 | 3.38 | -0.09 | 0.36 | 0.72 | 1.17 | 0.70 | 0.59 | 0.13 | -0.03 | -0.14 | 1.683 | 0.244 | 13.34 | 7.9 |
| 5.5 | 2.24 | 3.90 | 3.85 | 0.02 | 0.27 | 0.41 | 1.16 | 0.93 | 0.55 | 0.16 | 0.07 | -0.16 | 1.841 | 0.239 | 13.33 | 9.6 |
| 5.6 | 2.45 | 4.09 | 4.10 | 0.08 | 0.33 | 0.35 | 1.43 | 1.13 | 0.71 | 0.07 | 0.15 | -0.42 | 1.905 | 0.286 | 16.23 | 10.9 |
| 5.7 | 2.39 | 4.05 | 4.02 | 0.17 | 0.20 | 0.49 | 1.48 | 1.44 | 0.99 | 0.24 | 0.20 | -0.46 | 1.898 | 0.344 | 19.87 | 11.2 |
| 5.8 | 2.60 | 4.37 | 4.25 | 0.11 | 0.26 | 0.38 | 1.49 | 1.33 | 0.81 | 0.39 | 0.13 | -0.22 | 1.958 | 0.309 | 18.17 | 11.6 |
| 5.9 | 3.13 | 4.89 | 4.64 | -0.16 | 0.33 | -0.10 | 1.96 | 1.61 | 1.00 | 0.49 | 0.26 | -0.31 | 2.087 | 0.365 | 21.83 | 13.9 |
| 6.0 | 2.53 | 5.34 | 4.93 | -0.16 | 0.35 | -0.36 | 2.50 | 2.67 | 1.80 | 0.23 | 0.56 | -1.05 | 2.136 | 0.544 | 33.08 | 16.0 |
| 6.1 | 2.10 | 4.92 | 4.46 | -0.17 | 0.01 | 0.06 | 2.43 | 3.94 | 2.53 | 0.17 | 0.74 | -1.72 | 2.082 | 0.713 | 44.07 | 17.2 |
| 6.2 | 1.86 | 3.28 | 3.67 | -0.05 | -0.37 | 1.18 | 1.90 | 3.47 | 1.95 | 0.11 | 0.62 | -1.42 | 1.838 | 0.664 | 41.73 | 15.4 |
| 6.3 | 2.21 | 3.72 | 3.84 | -0.22 | -0.34 | 1.08 | 1.57 | 2.93 | 1.63 | 0.30 | 0.29 | -0.83 | 1.884 | 0.542 | 34.61 | 13.5 |
| 6.4 | 2.64 | 3.70 | 4.18 | -0.15 | -0.32 | 0.96 | 1.69 | 3.65 | 1.64 | -0.10 | 0.35 | -0.87 | 1.964 | 0.592 | 38.39 | 14.9 |
| 6.5 | 2.51 | 2.69 | 4.30 | 0.13 | -0.54 | 1.17 | 1.89 | 3.74 | 1.77 | 0.17 | 0.22 | -0.85 | 1.895 | 0.650 | 42.84 | 15.6 |
| 6.6 | 2.60 | 2.73 | 4.27 | 0.01 | -0.42 | 1.39 | 1.92 | 3.40 | 2.25 | 0.32 | -0.18 | -0.83 | 1.907 | 0.661 | 44.21 | 15.7 |
| 6.7 | 2.78 | 2.51 | 4.21 | -0.20 | -0.11 | 1.44 | 1.88 | 3.02 | 1.90 | 0.34 | -0.05 | -0.28 | 1.879 | 0.603 | 40.95 | 14.6 |
| 6.8 | 3.13 | 2.58 | 4.67 | -0.37 | -0.12 | 1.12 | 1.88 | 2.74 | 1.97 | 0.27 | -0.02 | -0.16 | 1.944 | 0.566 | 38.98 | 14.5 |
| 6.9 | 3.20 | 2.89 | 4.98 | -0.32 | -0.10 | 1.01 | 2.45 | 2.66 | 3.16 | 0.03 | 0.07 | -0.33 | 2.036 | 0.676 | 47.29 | 16.2 |
| 7.0 | 3.05 | 2.81 | 3.75 | -0.20 | -0.06 | 1.35 | 2.67 | 3.08 | 3.26 | 0.13 | -0.02 | -0.32 | 1.949 | 0.771 | 54.68 | 17.0 |
| 7.1 | 3.02 | 2.77 | 4.13 | -0.50 | 0.18 | 1.18 | 2.96 | 2.95 | 3.07 | 0.03 | 0.15 | -0.16 | 1.971 | 0.760 | 54.69 | 16.9 |
| 7.2 | 2.47 | 2.25 | 3.75 | -0.27 | -0.13 | 1.37 | 3.04 | 3.23 | 3.39 | -0.09 | 0.40 | -0.19 | 1.885 | 0.854 | 62.30 | 17.8 |
| 7.3 | 2.45 | 2.10 | 3.39 | -0.34 | -0.30 | 1.37 | 2.85 | 2.88 | 3.18 | -0.09 | 0.29 | 0.00 | 1.820 | 0.816 | 60.38 | 16.7 |
| 7.4 | 2.76 | 2.50 | 3.71 | -0.29 | -0.32 | 1.45 | 3.13 | 2.73 | 3.57 | -0.05 | 0.10 | 0.20 | 1.915 | 0.822 | 61.62 | 17.2 |
| 7.5 | 2.72 | 2.15 | 2.98 | -0.39 | -0.35 | 1.29 | 3.79 | 2.59 | 3.10 | -0.20 | 0.11 | 0.18 | 1.832 | 0.862 | 65.55 | 17.2 |
| 7.6 | 1.74 | 2.72 | 3.31 | -0.25 | -0.31 | 1.48 | 3.86 | 2.56 | 2.91 | -0.45 | 0.04 | 0.47 | 1.822 | 0.854 | 65.75 | 17.0 |
| 7.7 | 1.68 | 2.77 | 3.77 | -0.14 | -0.36 | 1.34 | 3.56 | 2.75 | 3.20 | -0.41 | -0.19 | 0.76 | 1.861 | 0.851 | 66.44 | 17.0 |
| 7.8 | 1.33 | 2.70 | 3.76 | 0.18 | -0.12 | 1.05 | 3.85 | 3.05 | 3.65 | -0.49 | -0.16 | 0.82 | 1.867 | 0.942 | 74.51 | 18.6 |
| 7.9 | 0.96 | 2.58 | 3.48 | 0.24 | 0.02 | 1.13 | 3.20 | 3.42 | 4.37 | 0.00 | -0.01 | 0.91 | 1.828 | 1.001 | 80.16 | 19.4 |
| 8.0 | 0.82 | 2.29 | 2.83 | -0.13 | -0.17 | 0.85 | 2.91 | 3.67 | 4.77 | 0.00 | 0.11 | 1.48 | 1.768 | 1.069 | 86.71 | 19.6 |
| 8.1 | 0.91 | 1.60 | 1.51 | -0.10 | -0.24 | -0.05 | 2.43 | 3.18 | 3.82 | -0.14 | 0.00 | 0.76 | 1.542 | 1.019 | 83.68 | 17.6 |
| 8.2 | 1.17 | 1.74 | 2.11 | 0.02 | -0.14 | 0.50 | 2.34 | 2.97 | 3.25 | -0.16 | -0.08 | 0.39 | 1.579 | 0.904 | 75.16 | 15.6 |
| 8.3 | 1.39 | 1.84 | 2.23 | -0.02 | -0.12 | 0.67 | 2.33 | 2.96 | 3.50 | -0.10 | -0.03 | 0.64 | 1.624 | 0.902 | 75.90 | 15.6 |
| 8.4 | 1.30 | 1.87 | 1.88 | 0.05 | -0.15 | 0.47 | 2.54 | 3.09 | 3.64 | -0.11 | 0.11 | 0.96 | 1.613 | 0.958 | 81.60 | 16.5 |
| 8.5 | 1.46 | 1.60 | 1.93 | -0.06 | -0.34 | 0.07 | 2.39 | 2.94 | 3.04 | 0.05 | -0.09 | 0.66 | 1.568 | 0.890 | 76.69 | 15.0 |
| 8.6 | 1.47 | 1.77 | 2.61 | -0.20 | -0.17 | 0.37 | 2.39 | 3.03 | 3.43 | -0.10 | -0.24 | 0.53 | 1.656 | 0.891 | 77.63 | 15.6 |
| 8.7 | 1.33 | 1.31 | 1.69 | 0.02 | -0.02 | 0.44 | 2.61 | 3.08 | 3.82 | -0.18 | -0.01 | 0.71 | 1.570 | 1.009 | 88.99 | 17.5 |
| 8.8 | 1.90 | 1.42 | 1.66 | -0.23 | -0.01 | 0.15 | 2.47 | 2.96 | 3.53 | -0.22 | -0.06 | 0.77 | 1.592 | 0.937 | 83.61 | 16.0 |
| 8.9 | 1.59 | 1.43 | 1.54 | 0.03 | -0.04 | 0.24 | 3.20 | 2.69 | 3.58 | -0.34 | -0.21 | 0.71 | 1.585 | 0.996 | 89.84 | 17.1 |
| 9.0 | 0.86 | 1.51 | 1.36 | 0.13 | 0.10 | 0.14 | 3.25 | 2.99 | 3.59 | -0.16 | 0.12 | 0.64 | 1.541 | 1.064 | 97.04 | 18.7 |
| 9.1 | 0.97 | 1.15 | 1.34 | -0.19 | -0.03 | -0.04 | 2.49 | 2.83 | 3.40 | 0.00 | 0.11 | 0.68 | 1.463 | 0.995 | 91.76 | 16.9 |
| 9.2 | 0.51 | 1.15 | 0.89 | 0.01 | -0.16 | -0.11 | 2.79 | 2.81 | 3.71 | -0.35 | 0.10 | 0.64 | 1.427 | 1.088 | 101.47 | 19.1 |
| 9.3 | 0.66 | 1.04 | 0.45 | 0.19 | -0.16 | -0.17 | 2.50 | 2.79 | 3.00 | -0.33 | 0.14 | 0.38 | 1.335 | 1.033 | 97.39 | 18.1 |
| 9.4 | 0.64 | 0.99 | 0.84 | 0.21 | -0.37 | 0.13 | 2.62 | 2.45 | 2.48 | -0.08 | 0.06 | 0.31 | 1.318 | 0.955 | 90.95 | 16.4 |
| 9.5 | 0.15 | 0.77 | 0.89 | 0.08 | -0.31 | -0.10 | 1.93 | 2.56 | 2.70 | -0.02 | -0.20 | 0.42 | 1.240 | 0.966 | 93.05 | 17.4 |
| 9.6 | 0.40 | 1.06 | 0.95 | -0.06 | -0.06 | 0.02 | 2.25 | 2.41 | 2.78 | -0.11 | -0.18 | 0.37 | 1.306 | 0.950 | 92.42 | 16.2 |
| 9.7 | 0.30 | 1.16 | 1.03 | 0.11 | -0.15 | 0.14 | 2.03 | 2.52 | 2.74 | -0.23 | -0.17 | 0.55 | 1.304 | 0.932 | 91.64 | 16.0 |
| 9.8 | 0.74 | 1.19 | 1.01 | 0.15 | -0.13 | 0.09 | 1.76 | 2.88 | 2.78 | -0.20 | -0.22 | 0.47 | 1.349 | 0.917 | 91.13 | 15.0 |
| 9.9 | 0.73 | 0.65 | 1.00 | 0.11 | -0.01 | 0.02 | 1.89 | 2.67 | 2.75 | -0.06 | -0.09 | 0.61 | 1.295 | 0.940 | 94.37 | 15.6 |
| 10.0 | 0.72 | 0.59 | 0.75 | 0.04 | -0.18 | -0.06 | 1.69 | 2.33 | 2.47 | -0.07 | -0.12 | 0.47 | 1.215 | 0.890 | 90.19 | 14.5 |
| 10.1 | 0.92 | 0.72 | 0.87 | 0.07 | -0.06 | -0.07 | 1.94 | 2.16 | 2.60 | -0.16 | -0.15 | 0.57 | 1.269 | 0.879 | 90.02 | 14.1 |
| 10.2 | 1.20 | 1.04 | 1.31 | -0.08 | -0.41 | 0.09 | 1.99 | 2.28 | 2.68 | -0.21 | -0.37 | 0.74 | 1.376 | 0.842 | 87.07 | 13.2 |
| 10.3 | 0.54 | 0.70 | 0.50 | 0.35 | 0.28 | -0.53 | 1.86 | 2.35 | 2.60 | -0.11 | -0.35 | 0.41 | 1.209 | 0.940 | 98.09 | 16.3 |
| 10.4 | 0.45 | 0.69 | 0.46 | 0.24 | 0.30 | -0.39 | 1.88 | 2.30 | 2.56 | -0.02 | -0.08 | 0.44 | 1.193 | 0.942 | 99.34 | 16.3 |
| 10.5 | 0.58 | 0.50 | 0.45 | 0.14 | 0.16 | -0.41 | 1.81 | 2.23 | 2.38 | 0.01 | -0.03 | 0.18 | 1.165 | 0.919 | 97.77 | 16.0 |
| 10.6 | 0.68 | 0.45 | 0.34 | 0.13 | 0.13 | -0.48 | 1.75 | 2.07 | 2.50 | 0.01 | 0.02 | 0.39 | 1.152 | 0.915 | 98.28 | 15.7 |
| 10.7 | 0.66 | 0.24 | 0.23 | 0.14 | 0.03 | -0.47 | 1.79 | 1.97 | 2.11 | -0.01 | -0.05 | 0.02 | 1.088 | 0.898 | 97.39 | 16.4 |
| 10.8 | 0.34 | 0.32 | 0.24 | 0.09 | 0.15 | -0.28 | 1.69 | 1.90 | 2.15 | -0.08 | -0.01 | -0.06 | 1.057 | 0.904 | 98.93 | 16.5 |
| 10.9 | 0.72 | 0.43 | 0.32 | 0.15 | 0.03 | -0.17 | 1.72 | 1.87 | 2.10 | -0.07 | 0.10 | 0.00 | 1.107 | 0.856 | 94.53 | 14.5 |
| 11.0 | 0.63 | 0.43 | 0.48 | 0.20 | -0.01 | -0.03 | 1.78 | 1.79 | 2.00 | -0.06 | 0.14 | 0.04 | 1.105 | 0.840 | 93.69 | 14.1 |
| 11.1 | 0.44 | 0.31 | 0.26 | 0.15 | -0.13 | -0.09 | 1.61 | 1.65 | 1.87 | -0.01 | -0.09 | 0.15 | 1.021 | 0.838 | 94.33 | 14.8 |
| 11.2 | 0.49 | 0.54 | 0.37 | 0.16 | 0.01 | -0.14 | 1.46 | 1.46 | 1.72 | -0.02 | -0.07 | 0.07 | 1.020 | 0.758 | 86.09 | 12.5 |
| 11.3 | 0.69 | 0.62 | 0.31 | 0.11 | 0.09 | -0.10 | 1.46 | 1.64 | 1.76 | 0.04 | -0.05 | 0.13 | 1.060 | 0.764 | 87.46 | 12.3 |
| 11.4 | 0.48 | 0.39 | 0.28 | 0.13 | 0.06 | -0.07 | 1.57 | 1.63 | 1.67 | -0.01 | 0.02 | 0.21 | 1.013 | 0.801 | 92.55 | 13.7 |
| 11.5 | 0.53 | 0.37 | 0.33 | 0.11 | 0.00 | -0.13 | 1.37 | 1.34 | 1.40 | 0.05 | 0.07 | 0.17 | 0.961 | 0.714 | 83.21 | 11.8 |
| 11.6 | 0.60 | 0.46 | 0.47 | 0.09 | -0.01 | -0.20 | 1.43 | 1.25 | 1.38 | 0.01 | 0.02 | 0.12 | 0.989 | 0.685 | 80.51 | 10.8 |
| 11.7 | 0.57 | 0.58 | 0.46 | 0.04 | -0.06 | -0.12 | 1.31 | 1.06 | 1.35 | -0.01 | 0.07 | 0.08 | 0.971 | 0.639 | 75.77 | 9.6 |
| 11.8 | 0.68 | 0.86 | 0.54 | 0.10 | -0.09 | -0.08 | 1.39 | 1.20 | 1.41 | 0.00 | 0.04 | 0.16 | 1.048 | 0.636 | 76.10 | 9.0 |
| 12.0 | 0.72 | 0.71 | 0.60 | 0.10 | 0.03 | -0.15 | 1.27 | 1.36 | 1.34 | 0.01 | 0.00 | 0.13 | 1.041 | 0.636 | 77.34 | 9.0 |
| 12.5 | 0.79 | 0.90 | 0.73 | 0.02 | -0.01 | -0.12 | 1.01 | 1.16 | 1.20 | -0.03 | -0.01 | 0.05 | 1.047 | 0.536 | 67.97 | 6.6 |
| 13.0 | 1.04 | 1.08 | 0.91 | 0.10 | 0.03 | -0.13 | 0.97 | 1.00 | 1.10 | 0.05 | 0.02 | 0.08 | 1.107 | 0.462 | 60.90 | 5.0 |
| 13.5 | 1.16 | 1.23 | 1.10 | 0.08 | 0.01 | -0.09 | 1.03 | 1.15 | 1.14 | -0.01 | 0.01 | 0.05 | 1.177 | 0.469 | 64.14 | 5.1 |
| 14.0 | 1.02 | 1.41 | 1.25 | 0.14 | -0.04 | -0.08 | 1.00 | 1.16 | 1.31 | 0.04 | 0.09 | -0.01 | 1.207 | 0.479 | 67.91 | 5.5 |
| 14.5 | 1.28 | 1.18 | 1.07 | 0.06 | -0.06 | -0.17 | 1.31 | 1.62 | 1.53 | 0.20 | -0.01 | 0.01 | 1.241 | 0.600 | 88.17 | 7.9 |
| 15.0 | 1.02 | 1.19 | 0.98 | 0.10 | 0.00 | -0.15 | 1.53 | 1.55 | 1.35 | 0.17 | -0.08 | -0.19 | 1.201 | 0.615 | 93.49 | 8.1 |
| 15.5 | 0.83 | 0.89 | 0.91 | -0.06 | 0.03 | -0.10 | 1.67 | 1.70 | 1.66 | 0.24 | -0.06 | -0.22 | 1.176 | 0.712 | 111.89 | 10.2 |
| 16.0 | 0.91 | 0.78 | 0.78 | -0.13 | -0.01 | -0.04 | 1.28 | 1.40 | 1.33 | 0.05 | -0.02 | -0.08 | 1.095 | 0.612 | 99.17 | 8.1 |
| 16.5 | 0.80 | 0.73 | 0.73 | -0.07 | 0.07 | 0.06 | 1.36 | 1.32 | 1.31 | -0.01 | 0.01 | -0.09 | 1.069 | 0.622 | 104.03 | 8.5 |
| 17.0 | 0.97 | 0.96 | 0.93 | -0.04 | 0.04 | 0.02 | 1.21 | 1.38 | 1.28 | 0.03 | 0.03 | -0.08 | 1.130 | 0.570 | 98.15 | 7.0 |
| 17.5 | 0.72 | 0.72 | 0.80 | 0.05 | -0.03 | 0.00 | 1.26 | 1.35 | 1.30 | -0.06 | 0.01 | -0.08 | 1.061 | 0.615 | 109.04 | 8.3 |
| 18.0 | 0.73 | 0.65 | 0.68 | 0.02 | -0.02 | 0.06 | 1.20 | 1.40 | 1.39 | 0.10 | -0.07 | 0.01 | 1.044 | 0.637 | 116.22 | 8.9 |
| 18.5 | 0.81 | 0.72 | 0.68 | -0.03 | 0.03 | -0.02 | 1.38 | 1.41 | 1.38 | 0.02 | -0.05 | -0.02 | 1.074 | 0.648 | 121.55 | 9.0 |
| 19.0 | 0.52 | 0.48 | 0.54 | -0.01 | 0.00 | 0.12 | 1.22 | 1.29 | 1.25 | -0.03 | 0.03 | -0.03 | 0.966 | 0.648 | 124.72 | 9.9 |
| 19.5 | 0.38 | 0.41 | 0.37 | 0.00 | 0.06 | -0.02 | 1.11 | 1.07 | 1.06 | 0.06 | -0.01 | 0.00 | 0.876 | 0.616 | 121.67 | 10.1 |
| 20.0 | 0.52 | 0.49 | 0.52 | -0.03 | -0.01 | 0.00 | 0.89 | 0.87 | 0.84 | 0.03 | -0.02 | -0.03 | 0.871 | 0.498 | 100.88 | 7.1 |
| 20.5 | 0.62 | 0.60 | 0.63 | -0.04 | 0.00 | 0.02 | 0.83 | 0.87 | 0.88 | 0.00 | -0.04 | 0.02 | 0.915 | 0.469 | 97.45 | 5.9 |
| 21.0 | 0.60 | 0.56 | 0.59 | -0.03 | 0.05 | 0.06 | 0.91 | 0.91 | 0.90 | -0.03 | 0.03 | -0.06 | 0.912 | 0.496 | 105.65 | 6.6 |
| 21.5 | 0.65 | 0.58 | 0.64 | 0.00 | -0.01 | 0.09 | 0.88 | 0.90 | 0.87 | 0.04 | -0.01 | 0.03 | 0.922 | 0.479 | 104.46 | 6.1 |
| 22.0 | 0.59 | 0.54 | 0.55 | 0.01 | 0.05 | 0.01 | 0.85 | 0.88 | 0.89 | 0.02 | -0.01 | 0.02 | 0.894 | 0.489 | 109.10 | 6.6 |
| 22.5 | 0.59 | 0.55 | 0.56 | -0.07 | 0.02 | 0.04 | 0.88 | 0.83 | 0.83 | -0.02 | -0.02 | -0.01 | 0.890 | 0.476 | 108.44 | 6.3 |
| 23.0 | 0.57 | 0.54 | 0.62 | -0.04 | 0.02 | -0.01 | 0.85 | 0.77 | 0.83 | 0.01 | 0.01 | 0.02 | 0.889 | 0.460 | 107.23 | 5.9 |
| 23.5 | 0.61 | 0.56 | 0.59 | -0.06 | 0.02 | -0.02 | 0.81 | 0.78 | 0.79 | -0.03 | 0.03 | 0.00 | 0.887 | 0.448 | 106.63 | 5.7 |
| 24.0 | 0.60 | 0.60 | 0.56 | -0.03 | -0.01 | -0.02 | 0.80 | 0.77 | 0.75 | -0.03 | 0.01 | 0.00 | 0.882 | 0.440 | 107.09 | 5.6 |
| 24.5 | 0.58 | 0.51 | 0.51 | -0.04 | 0.03 | 0.02 | 0.81 | 0.78 | 0.77 | -0.04 | 0.01 | 0.01 | 0.862 | 0.456 | 113.14 | 6.2 |
| 25.0 | 0.54 | 0.51 | 0.51 | -0.01 | 0.01 | 0.02 | 0.77 | 0.79 | 0.76 | -0.05 | 0.02 | 0.04 | 0.853 | 0.454 | 115.16 | 6.3 |

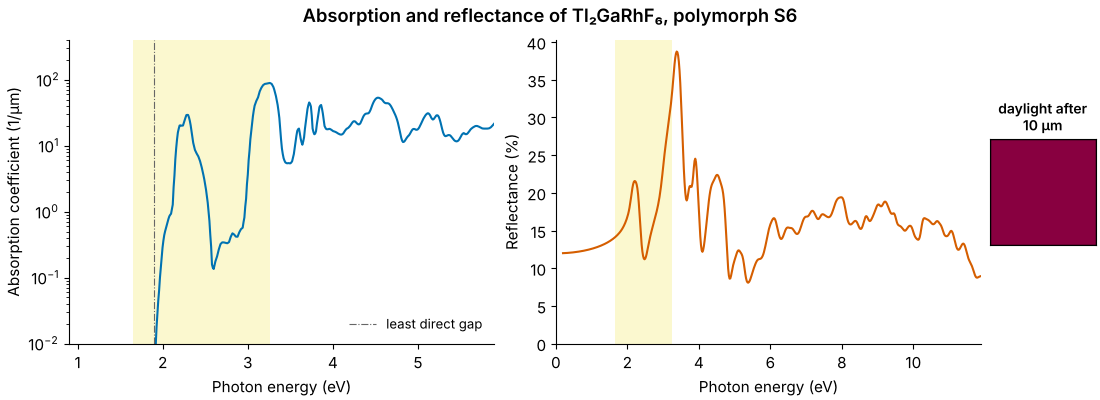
The absorption coefficient of the mean permittivity (left), and the reflectance face on as a mean over polarisations, smoothed by 0.05 eV (middle), moved up by 1.05 eV to HSE06's gap. Yellow marks the visible range. The square is the colour of daylight after 10 µm of the crystal, with no loss to reflection.

Daylight that has passed 10 µm of the crystal has the CIELAB coordinates L* 24, a* 66, b* -3, which is dark purple-red. With no shift it has L* 0, a* 4, b* 1, which is black. Daylight and the eye are the CIE's standards, D65 and the observer of 1931.

These are the most prominent peaks of the mean ε₂ between bands below 12 eV, after smoothing by 0.1 eV. The shares are those of the transitions within 0.25 eV of each, by the shells on which they start and end.

| Energy (eV) | ε₂ | Largest shares |
| --- | --- | --- |
| 2.26 | 3.32 | Rh d → Rh d 68% and Rh d → F p 9% |
| 3.16 | 9.58 | Rh d → Rh d 54% |
| 3.76 | 2.44 | Rh d → Rh d 56%, F p → Rh d 9% and Rh d → F p 9% |
| 4.50 | 3.39 | Rh d → Rh d 48%, Rh d → Tl p 11% and Rh d → F p 11% |
| 5.12 | 1.62 | Rh d → Rh d 30%, Rh d → Tl p 16% and F p → Rh d 10% |
| 7.94 | 3.57 | F p → Tl p 21%, F p → Rh d 20% and Tl s → Tl p 14% |

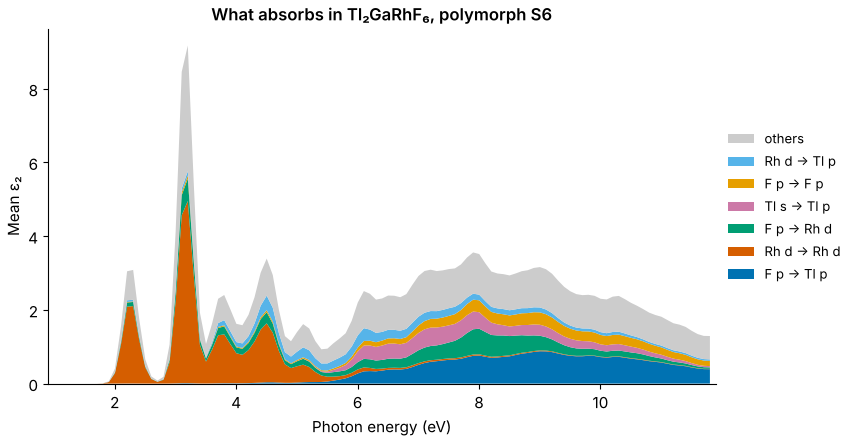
The mean ε₂, moved up by 1.05 eV to HSE06's gap, smoothed by 0.1 eV and split by the shells on which its transitions start and end. The shares are those at the coarser mesh's points, by the states' weights in the atoms' spheres.

#### Energy loss and films

A fast electron loses energy in proportion to −Im(1/ε), which peaks at a plasmon, where ε₁ passes through zero. A peak at which ε₁ stays far from zero comes from transitions between bands, and the main plasmon can lie above the range shown. Local fields, which are left out, move such peaks, and transitions above 30 eV count here only by their static part.

A free-standing film of thickness d passes the share |(1 − r²) e^(iδ) / (1 − r² e^(2iδ))|² of the light, with r = (√ε − 1)/(√ε + 1) and δ = 2π √ε d/λ. The table gives it in %, for the mean permittivity.

| Wavelength (nm) | 50 nm | 200 nm | 1000 nm |
| --- | --- | --- | --- |
| 193 | 11.0 | 0.0 | 0.0 |
| 248 | 36.4 | 2.5 | 0.0 |
| 355 | 64.2 | 31.3 | 0.4 |
| 405 | 12.0 | 0.1 | 0.0 |
| 486 | 60.8 | 63.4 | 35.1 |
| 589 | 40.0 | 63.5 | 19.9 |
| 656 | 56.0 | 51.9 | 69.2 |
| 1064 | 80.1 | 81.4 | 99.1 |
| 1550 | 89.7 | 60.4 | 71.7 |
| 2500 | 95.8 | 67.1 | 67.7 |

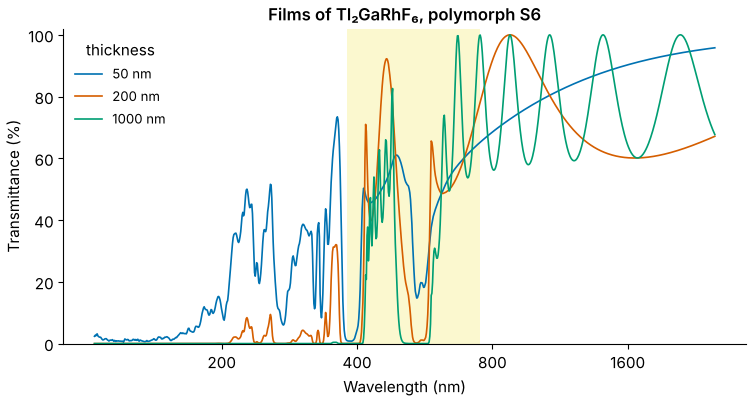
The transmittance of free-standing films of fine grains, with their interference fringes, moved up by 1.05 eV to HSE06's gap. Yellow marks the visible range.

#### Refractive index

Under the gap the principal indices are the roots of the tensor's eigenvalues, and the birefringence is the greatest less the least. The lattice's part, which lowers the index in the infrared, is left out.

| Wavelength (nm) | Least | Middle | Greatest | Mean | Birefringence |
| --- | --- | --- | --- | --- | --- |
| 1064 | 1.761 | 2.017 | 2.580 | 2.120 | 0.819 |
| 1550 | 1.755 | 1.997 | 2.505 | 2.086 | 0.750 |
| 2500 | 1.751 | 1.986 | 2.470 | 2.069 | 0.719 |
| 5000 | 1.750 | 1.982 | 2.455 | 2.062 | 0.705 |

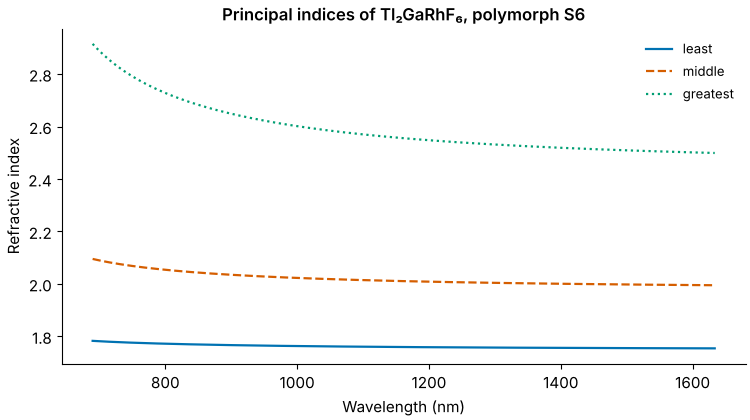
The three principal refractive indices where the crystal doesn't absorb by direct transitions, moved up by 1.05 eV to HSE06's gap. The lattice's part is left out.

Up to 1.42 eV the mean permittivity fits Sellmeier's form n² = 3.0402 + 1.2879 λ²/(λ² − 0.20322), with λ in µm, and misses by 3.0e-04 as a root mean square. From it come the group index, n − λ dn/dλ, and the dispersion of the group velocity, λ³/(2πc²) d²n/dλ². The lattice's part, which turns the dispersion negative in the infrared, is left out.

| Wavelength (nm) | Index | Group index | Dispersion (fs²/mm) |
| --- | --- | --- | --- |
| 1064 | 2.147 | 2.307 | 1145 |
| 1550 | 2.109 | 2.170 | 565 |
| 2500 | 2.091 | 2.112 | 296 |

#### As a solar absorber

A film of thickness d with a mirror behind it absorbs the share 1 − exp(−2αd) of each energy in the standard spectrum AM1.5G (ASTM G173, 1000 W/m²), which gives its short-circuit current J. Its dark current is taken as the emission of a perfect absorber with its gap of 1.8938 eV, without spin–orbit coupling, at 300 K: J₀ = 2πq (kT)³ (x² + 2x + 2) exp(−x)/(h³c²) = 2.31e-26 mA/cm², with q the electron's charge and x the gap over kT. So a weak edge lowers the current, and isn't allowed to raise the open-circuit voltage, V = kT ln(J/J₀ + 1)/q. The efficiency is the greatest power on the diode's curve, J × V × the fill factor, over the sunlight's. All the sunlight above the gap would give 17.1 mA/cm² and 25.1%, which is Shockley and Queisser's limit. Defects, reflection and transport are left out.

| Thickness (nm) | J (mA/cm²) | Share of the light above the gap (%) | V (V) | Fill factor | Efficiency (%) |
| --- | --- | --- | --- | --- | --- |
| 50 | 5.90 | 34 | 1.572 | 0.917 | 8.5 |
| 100 | 7.44 | 43 | 1.578 | 0.917 | 10.8 |
| 200 | 8.84 | 52 | 1.582 | 0.918 | 12.8 |
| 500 | 10.74 | 63 | 1.587 | 0.918 | 15.6 |
| 1000 | 12.35 | 72 | 1.591 | 0.918 | 18.0 |
| 2000 | 13.92 | 81 | 1.594 | 0.918 | 20.4 |
| 5000 | 15.35 | 90 | 1.597 | 0.918 | 22.5 |

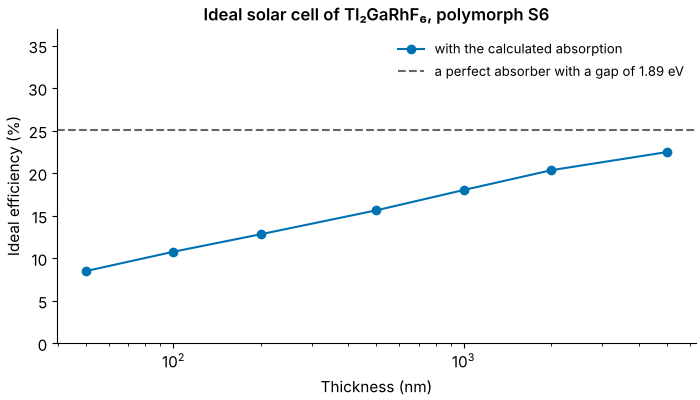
An ideal solar cell's efficiency against the film's thickness, with two passes of the light and a perfect absorber's dark current.

#### Error bars

Each value was found again from the coarser mesh's spectrum, and with the gap raised by its own error bar. Its error bar is the root of the sum of the two changes' squares. That covers the sampling of the Brillouin zone alone, and not along a₂ and a₃, where both meshes have the same count. The last column has each value with r²SCAN+rVV10's own gap, and so shows how much it hangs on the functional. Neither covers excitons, local fields or the lattice's motion.

|  | Finer mesh | Coarser mesh | Gap raised by its error bar | ± | With no shift |
| --- | --- | --- | --- | --- | --- |
| Mean electronic permittivity after the shift | 4.328 | 4.003 | 4.327 | 0.325 | 5.303 |
| Least principal permittivity | 3.060 | 3.062 | 3.060 | 0.002 | 3.330 |
| Greatest principal permittivity | 6.001 | 5.090 | 5.999 | 0.911 | 8.024 |
| Mean index at 1064 nm | 2.1196 | 2.0327 | 2.1192 | 0.0869 | – |
| Birefringence at 1064 nm without local fields | 0.8188 | 0.5789 | 0.8182 | 0.2399 | – |
| Energy at which absorption first reaches 1 per µm (eV) | 2.103 | 2.156 | 2.104 | 0.053 | 1.080 |
| Absorption 0.5 eV above the least direct gap (1/µm) | 7.68 | 4.42 | 7.66 | 3.26 | 4.05 |
| Absorption 1 eV above the least direct gap (1/µm) | 0.48 | 0.43 | 0.48 | 0.05 | 0.29 |
| Ideal solar efficiency of a 500 nm film (%) | 15.64 | 14.49 | 15.61 | 1.16 | 17.54 |
| Ideal solar efficiency of a 2 µm film (%) | 20.36 | 19.74 | 20.32 | 0.62 | 22.28 |
| Solar limit of a perfect absorber with the same gap (%) | 25.14 | 25.14 | 25.10 | 0.03 | 26.85 |
| Reflectance at 589 nm (%) | 19.03 | 14.47 | 18.95 | 4.56 | 30.16 |

The error bar of HSE06's gaps is the 0.0016 eV between its two meshes, and covers the mesh alone.

#### Limits

The shift rests on HSE06. Another hybrid can give another gap, which the error bars don't cover.

Local fields differ between the axes, so they can change the birefringence by far more than its error bar here. A self-consistent response to a field includes them, and this spectrum doesn't.

Not in the ±: the shift is matched to the least gap, but HSE06 widens the least direct gap by more than it does that one. HSE06's own least direct gap at its few points is 2.18 eV, against 1.90 after the shift. So the spectrum probably starts about 13% too low, and the values with the shift matched to the direct gap are the likelier for the onset, colour and any solar efficiency.

VASP, HSE06's levels at its least direct gap (eV).

```
 k-point     8 :       0.3333    0.5000    0.5000
  band No.  band energies     occupation
    203       1.5571      2.00000
    204       1.6044      2.00000
    205       3.7836      0.00000
    206       3.9374      0.00000
gap: 3.7836 − 1.6044 = 2.179
```

With the shift matched to that direct gap (the other values and the pictures keep the first shift).





Further known sources of error: the limited number of empty bands.

## Carrier masses of Tl2GaRhF6 (S6)

The bands are VASP's, in r²SCAN, with a Hubbard U where the polymorph has one.

The values are those of state S6, which stands for the polymorph.

### The bands

The cell, in Å, is the one relaxed in r²SCAN+rVV10, with 40 atoms. Tensors below are in its Cartesian frame, directions in square brackets are the nearest short multiples of its vectors, within 8°, and k-points are fractions of its reciprocal vectors.

```
    5.5700    -0.0310     0.0046
   -0.3983    10.8384     0.0093
   -0.1241    -3.0543    10.4824
```

The density was found in r²SCAN without spin–orbit coupling, in VASP, with plane waves to 500 eV on a 5×3×3 mesh. rVV10, which serves the forces, is left out.

VASP printed these iterations, with the energy, its change and the residuals:

```
       N       E                     dE             d eps       ncg     rms          rms(c)
DAV:   1    -0.722090681911E+03   -0.72209E+03   -0.83632E+00 15272   0.208E+01    0.499E+00
DAV:   2    -0.721828500913E+03    0.26218E+00   -0.27735E+00 15744   0.134E+01    0.399E+00
DAV:   3    -0.721808666586E+03    0.19834E-01   -0.45759E-01 19808   0.452E+00    0.275E+00
DAV:   4    -0.721796300696E+03    0.12366E-01   -0.92227E-02 18840   0.228E+00    0.229E+00
DAV:   5    -0.721791819411E+03    0.44813E-02   -0.34396E-02 20240   0.111E+00    0.157E+00
DAV:   6    -0.721789397908E+03    0.24215E-02   -0.19733E-02 19552   0.755E-01    0.274E-01
DAV:   7    -0.721789836346E+03   -0.43844E-03   -0.70036E-03 18920   0.471E-01    0.324E-01
DAV:   8    -0.721789253981E+03    0.58237E-03   -0.19164E-03 16024   0.158E-01    0.270E-01
DAV:   9    -0.721788652544E+03    0.60144E-03   -0.70846E-04 13616   0.104E-01    0.836E-02
DAV:  10    -0.721788862567E+03   -0.21002E-03   -0.24850E-04 10032   0.112E-01    0.106E-01
DAV:  11    -0.721788545809E+03    0.31676E-03   -0.11007E-04  9056   0.614E-02    0.165E-02
DAV:  12    -0.721788620213E+03   -0.74404E-04   -0.43159E-05  8208   0.506E-02    0.330E-02
DAV:  13    -0.721788550223E+03    0.69991E-04   -0.29768E-05  8024   0.354E-02    0.432E-03
DAV:  14    -0.721788563414E+03   -0.13191E-04   -0.22887E-05  7736   0.318E-02    0.488E-03
DAV:  15    -0.721788582395E+03   -0.18981E-04   -0.19799E-05  7712   0.263E-02    0.142E-02
DAV:  16    -0.721788580721E+03    0.16736E-05   -0.17522E-05  7616   0.252E-02
   1 F= -.72178858E+03 E0= -.72178858E+03  d E =-.524214E-11
```

Transport needs the bands' slopes within a few kT of each edge, which a uniform mesh smooths over where a valley is narrow. So the levels were found on an 8×4×4 mesh. No band bends sharply enough near an edge to need a finer spacing there. The mesh has 68 distinct k-points. 10 valence and 4 conduction bands come within 1.2 eV of the edges, and BoltzTraP2 fitted each by a Fourier series that reaches 82 Å in real space. The density, the levels and the fit took 10242 s on 16 CPUs (AMD EPYC).

These are the levels in eV that VASP returned at those k-points, beginning with the nearest to either edge. V1 is the highest valence level and C1 the lowest conduction level.

| k | V3 | V2 | V1 | C1 | C2 | C3 |
| --- | --- | --- | --- | --- | --- | --- |
| (0.5, 0.5, 0.5) | 2.3268 | 2.5025 | 2.5656 | 3.4197 | 3.5818 | 4.3085 |
| (0, 0, 0) | 2.4935 | 2.5203 | 2.5695 | 3.6360 | 4.0239 | 4.3468 |
| (0.125, 0, 0) | 2.4884 | 2.5201 | 2.5680 | 3.6083 | 3.8983 | 4.3395 |
| (0.125, −0.25, 0.25) | 2.4942 | 2.5164 | 2.5674 | 3.6340 | 3.8965 | 4.3269 |
| (0.25, −0.25, 0.25) | 2.4538 | 2.5104 | 2.5665 | 3.5423 | 3.6846 | 4.3257 |
| (0, 0.25, −0.25) | 2.4932 | 2.5184 | 2.5661 | 3.6852 | 4.0135 | 4.3234 |
| (0.375, −0.25, 0.25) | 2.3678 | 2.5071 | 2.5657 | 3.4975 | 3.5710 | 4.3179 |
| (0.375, 0.5, 0.5) | 2.3709 | 2.5038 | 2.5649 | 3.4476 | 3.5895 | 4.3074 |
| (0.5, 0.25, −0.25) | 2.3208 | 2.5062 | 2.5647 | 3.4888 | 3.5402 | 4.3075 |
| (0.25, 0, 0) | 2.4489 | 2.5145 | 2.5645 | 3.5378 | 3.6880 | 4.3235 |
| (0.125, 0.25, −0.25) | 2.4900 | 2.5179 | 2.5643 | 3.6537 | 3.8762 | 4.3082 |
| (0.25, 0.5, 0.5) | 2.4554 | 2.5073 | 2.5637 | 3.5482 | 3.6644 | 4.3051 |
| (0.375, 0, 0) | 2.3623 | 2.5113 | 2.5634 | 3.4913 | 3.5936 | 4.3096 |
| (0.5, 0, 0) | 2.3156 | 2.5104 | 2.5633 | 3.4816 | 3.5805 | 4.3050 |
| (0.125, 0.5, 0.5) | 2.4924 | 2.5138 | 2.5631 | 3.6776 | 3.8719 | 4.3043 |
| (0.375, 0.25, −0.25) | 2.3637 | 2.5075 | 2.5630 | 3.5039 | 3.5494 | 4.2966 |
| (0, 0.5, 0.5) | 2.4920 | 2.5160 | 2.5624 | 3.7386 | 3.9957 | 4.3101 |
| (0.25, 0.25, −0.25) | 2.4513 | 2.5112 | 2.5623 | 3.5717 | 3.6447 | 4.2959 |
| (0.125, 0, 0.25) | 2.4920 | 2.5226 | 2.5615 | 3.6413 | 3.8717 | 4.3750 |
| (0, 0, 0.25) | 2.4935 | 2.5260 | 2.5610 | 3.6934 | 3.9726 | 4.3738 |
| (0.125, −0.25, 0.5) | 2.4945 | 2.5206 | 2.5599 | 3.6886 | 3.8490 | 4.3499 |
| (0, 0.25, 0) | 2.4924 | 2.5239 | 2.5593 | 3.6920 | 3.9788 | 4.3691 |
| (0.25, −0.25, 0.5) | 2.4556 | 2.5151 | 2.5590 | 3.5582 | 3.6629 | 4.3517 |
| (0.125, −0.25, 0) | 2.4903 | 2.5250 | 2.5586 | 3.6524 | 3.8663 | 4.3701 |
| (0.125, 0.25, 0) | 2.4912 | 2.5224 | 2.5585 | 3.6537 | 3.8645 | 4.3545 |
| (0.25, 0, 0.25) | 2.4527 | 2.5180 | 2.5579 | 3.5466 | 3.6826 | 4.3682 |
| (0.375, −0.25, 0.5) | 2.3687 | 2.5124 | 2.5578 | 3.4748 | 3.5792 | 4.3525 |
| (0.125, 0, −0.25) | 2.4908 | 2.5283 | 2.5575 | 3.6652 | 3.8502 | 4.3587 |
| (0, 0.25, 0.5) | 2.4928 | 2.5244 | 2.5571 | 3.7639 | 3.9352 | 4.3470 |
| (0.125, 0.5, −0.25) | 2.4884 | 2.5196 | 2.5567 | 3.7055 | 3.8349 | 4.3345 |
| (0.5, 0.5, 0.25) | 2.3237 | 2.5112 | 2.5566 | 3.4494 | 3.5677 | 4.3418 |
| (0.25, −0.25, 0) | 2.4488 | 2.5206 | 2.5565 | 3.5532 | 3.6781 | 4.3636 |
| (0.375, 0.5, −0.25) | 2.3674 | 2.5121 | 2.5564 | 3.4659 | 3.5812 | 4.3321 |
| (0.5, 0.25, 0.5) | 2.3244 | 2.5120 | 2.5564 | 3.4487 | 3.5702 | 4.3501 |
| (0.25, 0.5, −0.25) | 2.4509 | 2.5150 | 2.5563 | 3.5719 | 3.6463 | 4.3280 |
| (0.375, 0.5, 0.25) | 2.3683 | 2.5126 | 2.5562 | 3.4818 | 3.5751 | 4.3490 |
| (0.375, 0, 0.25) | 2.3672 | 2.5164 | 2.5557 | 3.4926 | 3.5886 | 4.3576 |
| (0, 0.5, 0.25) | 2.4917 | 2.5223 | 2.5553 | 3.7619 | 3.9429 | 4.3451 |
| (0.25, 0.5, 0.25) | 2.4549 | 2.5161 | 2.5553 | 3.5668 | 3.6600 | 4.3504 |
| (0.375, −0.25, 0) | 2.3650 | 2.5173 | 2.5553 | 3.4923 | 3.5873 | 4.3531 |
| (0.125, 0.5, 0.25) | 2.4940 | 2.5220 | 2.5552 | 3.6958 | 3.8423 | 4.3472 |
| (0.25, 0.25, 0) | 2.4510 | 2.5183 | 2.5551 | 3.5692 | 3.6573 | 4.3356 |
| (0.5, 0.25, 0) | 2.3181 | 2.5160 | 2.5547 | 3.4882 | 3.5589 | 4.3405 |
| (0.125, 0.25, 0.5) | 2.4910 | 2.5242 | 2.5545 | 3.7135 | 3.8179 | 4.3375 |
| (0.375, 0.25, 0.5) | 2.3696 | 2.5136 | 2.5544 | 3.4703 | 3.5806 | 4.3425 |
| (0.5, 0, 0.25) | 2.3187 | 2.5169 | 2.5543 | 3.4874 | 3.5619 | 4.3475 |
| (0.375, 0.25, 0) | 2.3612 | 2.5164 | 2.5542 | 3.5117 | 3.5600 | 4.3304 |
| (0.25, 0, −0.25) | 2.4510 | 2.5229 | 2.5537 | 3.5733 | 3.6505 | 4.3434 |
| (0.25, 0.25, 0.5) | 2.4542 | 2.5174 | 2.5532 | 3.5756 | 3.6432 | 4.3358 |
| (0.375, 0, −0.25) | 2.3618 | 2.5188 | 2.5531 | 3.5087 | 3.5627 | 4.3407 |
| (0.125, 0, 0.5) | 2.4935 | 2.5374 | 2.5447 | 3.7406 | 3.7811 | 4.4241 |
| (0, 0, 0.5) | 2.4938 | 2.5409 | 2.5434 | 3.8233 | 3.8476 | 4.4303 |
| (0.125, −0.25, −0.25) | 2.4892 | 2.5372 | 2.5432 | 3.7383 | 3.7867 | 4.4189 |
| (0.125, 0.5, 0) | 2.4919 | 2.5333 | 2.5431 | 3.7448 | 3.7854 | 4.4095 |
| (0, 0.5, 0) | 2.4916 | 2.5343 | 2.5423 | 3.8075 | 3.8723 | 4.4128 |
| (0, 0.25, 0.25) | 2.4912 | 2.5386 | 2.5420 | 3.7914 | 3.8804 | 4.4217 |
| (0.25, −0.25, −0.25) | 2.4507 | 2.5329 | 2.5414 | 3.5735 | 3.6521 | 4.4190 |
| (0.125, 0.25, 0.25) | 2.4917 | 2.5365 | 2.5411 | 3.7170 | 3.8033 | 4.4202 |
| (0.25, 0.5, 0) | 2.4506 | 2.5306 | 2.5410 | 3.6031 | 3.6292 | 4.4039 |
| (0.25, 0, 0.5) | 2.4543 | 2.5334 | 2.5402 | 3.5908 | 3.6364 | 4.4192 |
| (0.375, 0.5, 0) | 2.3644 | 2.5285 | 2.5401 | 3.5157 | 3.5514 | 4.4097 |
| (0.5, 0.5, 0) | 2.3203 | 2.5277 | 2.5400 | 3.5025 | 3.5306 | 4.4184 |
| (0.375, −0.25, −0.25) | 2.3660 | 2.5308 | 2.5393 | 3.4721 | 3.5927 | 4.4285 |
| (0.5, 0.25, 0.25) | 2.3220 | 2.5306 | 2.5377 | 3.4523 | 3.5843 | 4.4290 |
| (0.375, 0, 0.5) | 2.3671 | 2.5326 | 2.5369 | 3.5119 | 3.5559 | 4.4238 |
| (0.25, 0.25, 0.25) | 2.4539 | 2.5344 | 2.5360 | 3.5726 | 3.6563 | 4.4242 |
| (0.375, 0.25, 0.25) | 2.3677 | 2.5320 | 2.5360 | 3.4782 | 3.5910 | 4.4279 |
| (0.5, 0, 0.5) | 2.3215 | 2.5331 | 2.5355 | 3.4976 | 3.5394 | 4.4285 |

BoltzTraP2 returned 2.5698 eV for the valence band's top and 3.4197 eV for the conduction band's bottom. Their difference is a gap of 0.850 eV, against 0.855 eV in the run that relaxed the cell, which had rVV10 and other settings. A semilocal gap is too narrow, and a hybrid functional widens it by mixing in exact exchange. In separate runs in our DFT code, the dielectric-dependent hybrid of r²SCAN made this state's gap 1.808 eV wider than r²SCAN did, so for transport the two sides were moved that much further apart. That matters only for carriers that heat excites across it, and leaves the masses as they are.

A series can swing between its points, so 40 further k-points beside the edges were calculated and kept out of the fit:

| k | V1 calculated | V1 fitted | C1 calculated | C1 fitted |
| --- | --- | --- | --- | --- |
| (−0.005, 0.007, −0.018) | 2.5695 | 2.5695 | 3.6361 | 3.6360 |
| (0.014, −0.039, −0.013) | 2.5690 | 2.5691 | 3.6378 | 3.6370 |
| (−0.035, −0.024, 0.048) | 2.5691 | 2.5693 | 3.6362 | 3.6348 |
| (0.028, −0.102, 0.088) | 2.5690 | 2.5695 | 3.6419 | 3.6378 |
| (−0.005, 0.257, −0.268) | 2.5659 | 2.5660 | 3.6888 | 3.6892 |
| (0.014, 0.211, −0.263) | 2.5661 | 2.5662 | 3.6839 | 3.6834 |
| (−0.035, 0.226, −0.202) | 2.5671 | 2.5673 | 3.6686 | 3.6665 |
| (0.028, 0.148, −0.162) | 2.5677 | 2.5682 | 3.6573 | 3.6528 |
| (0.12, 0.007, −0.018) | 2.5679 | 2.5679 | 3.6117 | 3.6118 |
| (0.139, −0.039, −0.013) | 2.5671 | 2.5671 | 3.6037 | 3.6032 |
| (0.09, −0.024, 0.048) | 2.5689 | 2.5692 | 3.6214 | 3.6197 |
| (0.153, −0.102, 0.088) | 2.5678 | 2.5684 | 3.5943 | 3.5909 |
| (0.12, −0.243, 0.232) | 2.5675 | 2.5675 | 3.6353 | 3.6349 |
| (0.139, −0.289, 0.237) | 2.5663 | 2.5663 | 3.6291 | 3.6297 |
| (0.09, −0.274, 0.298) | 2.5667 | 2.5669 | 3.6656 | 3.6656 |
| (0.153, −0.352, 0.338) | 2.5656 | 2.5661 | 3.6304 | 3.6305 |
| (0.245, −0.243, 0.232) | 2.5665 | 2.5665 | 3.5451 | 3.5450 |
| (0.264, −0.289, 0.237) | 2.5657 | 2.5657 | 3.5362 | 3.5363 |
| (0.215, −0.274, 0.298) | 2.5666 | 2.5670 | 3.5695 | 3.5695 |
| (0.278, −0.352, 0.338) | 2.5657 | 2.5662 | 3.5263 | 3.5253 |
| (0.37, −0.493, 0.482) | 2.5649 | 2.5649 | 3.4513 | 3.4513 |
| (0.389, 0.461, 0.487) | 2.5644 | 2.5645 | 3.4419 | 3.4417 |
| (0.34, 0.476, −0.452) | 2.5643 | 2.5644 | 3.4676 | 3.4692 |
| (0.403, 0.398, −0.412) | 2.5644 | 2.5651 | 3.4427 | 3.4462 |
| (0.495, 0.257, 0.232) | 2.5373 | 2.5377 | 3.4538 | 3.4543 |
| (−0.486, 0.211, 0.237) | 2.5376 | 2.5385 | 3.4575 | 3.4591 |
| (0.465, 0.226, 0.298) | 2.5384 | 2.5376 | 3.4534 | 3.4532 |
| (−0.472, 0.148, 0.338) | 2.5356 | 2.5379 | 3.4651 | 3.4689 |
| (0.495, 0.257, 0.482) | 2.5557 | 2.5554 | 3.4458 | 3.4451 |
| (−0.486, 0.211, 0.487) | 2.5528 | 2.5514 | 3.4571 | 3.4578 |
| (0.465, 0.226, −0.452) | 2.5572 | 2.5573 | 3.4591 | 3.4603 |
| (−0.472, 0.148, −0.412) | 2.5552 | 2.5539 | 3.4845 | 3.4817 |
| (0.495, −0.493, 0.232) | 2.5559 | 2.5557 | 3.4546 | 3.4551 |
| (−0.486, 0.461, 0.237) | 2.5531 | 2.5521 | 3.4484 | 3.4484 |
| (0.465, 0.476, 0.298) | 2.5581 | 2.5581 | 3.4428 | 3.4419 |
| (−0.472, 0.398, 0.338) | 2.5560 | 2.5550 | 3.4315 | 3.4271 |
| (0.495, −0.493, 0.482) | 2.5656 | 2.5656 | 3.4200 | 3.4201 |
| (−0.486, 0.461, 0.487) | 2.5653 | 2.5654 | 3.4207 | 3.4204 |
| (0.465, 0.476, −0.452) | 2.5654 | 2.5656 | 3.4226 | 3.4230 |
| (−0.472, 0.398, −0.412) | 2.5656 | 2.5663 | 3.4346 | 3.4382 |

Over all the bands, weighted by how near each level is to its edge, the root mean square miss is 1.0 meV. The series doesn't overshoot the calculated edges.

### Valleys and band edges

A valley is a minimum of a band's distance from the gap. Minima with a barrier of under 15 meV between them count as one valley, which is placed at a point of symmetry if it holds one, and its depth is that of its lowest point. These lie within 0.3 eV of their edge. Copies are those that symmetry makes, less any that are joined in that way, and more copies or bands hold more carriers at the same energy.

| Carriers | k | Depth (eV) | Copies | Bands |
| --- | --- | --- | --- | --- |
| holes | (0, 0, 0) | 0.000 | 1 | 1 |
| holes | (0, 0, 0.5) | 0.029 | 1 | 1 |
| holes | (0, 0, 0.5) | 0.073 | 1 | 1 |
| holes | (0, 0.5, 0) | 0.080 | 1 | 1 |
| electrons | (0.5, 0.5, 0.5) | 0.000 | 1 | 1 |
| electrons | (0.5, 0.5, 0) | 0.111 | 1 | 1 |

The highest valence band is 0.03 eV wide among the calculated points, and the lowest conduction band 0.40 eV.

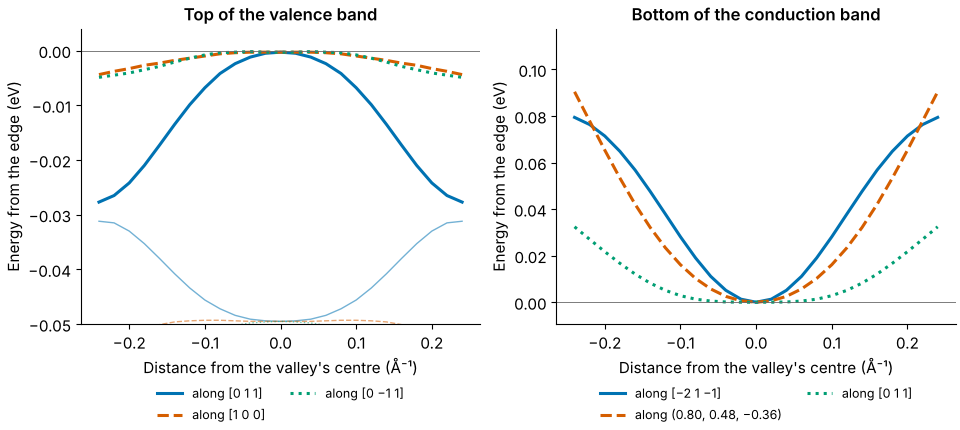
The interpolated bands of Tl2GaRhF6 (S6) near each edge, in r²SCAN, along the three principal axes of that side's conductivity. Thick lines are the band at the edge, and thin ones any of the next three that come into view. The two panels have their own scales.

The band at the holes' edge, in eV from that edge, through k = (0, 0, 0):

| Distance (Å⁻¹) | Along [0 1 1] | Along [1 0 0] | Along [0 −1 1] |
| --- | --- | --- | --- |
| −0.24 | −0.0277 | −0.0044 | −0.0049 |
| −0.22 | −0.0265 | −0.0038 | −0.0045 |
| −0.20 | −0.0242 | −0.0033 | −0.0041 |
| −0.18 | −0.0210 | −0.0027 | −0.0035 |
| −0.16 | −0.0173 | −0.0023 | −0.0029 |
| −0.14 | −0.0135 | −0.0018 | −0.0021 |
| −0.12 | −0.0099 | −0.0014 | −0.0014 |
| −0.10 | −0.0068 | −0.0010 | −0.0008 |
| −0.08 | −0.0042 | −0.0006 | −0.0004 |
| −0.06 | −0.0024 | −0.0004 | −0.0003 |
| −0.04 | −0.0012 | −0.0003 | −0.0002 |
| −0.02 | −0.0005 | −0.0003 | −0.0003 |
| 0.00 | −0.0003 | −0.0003 | −0.0003 |
| 0.02 | −0.0005 | −0.0003 | −0.0003 |
| 0.04 | −0.0012 | −0.0003 | −0.0002 |
| 0.06 | −0.0024 | −0.0004 | −0.0003 |
| 0.08 | −0.0042 | −0.0006 | −0.0004 |
| 0.10 | −0.0068 | −0.0010 | −0.0008 |
| 0.12 | −0.0099 | −0.0014 | −0.0014 |
| 0.14 | −0.0135 | −0.0018 | −0.0021 |
| 0.16 | −0.0173 | −0.0023 | −0.0029 |
| 0.18 | −0.0210 | −0.0027 | −0.0035 |
| 0.20 | −0.0242 | −0.0033 | −0.0041 |
| 0.22 | −0.0265 | −0.0038 | −0.0045 |
| 0.24 | −0.0277 | −0.0044 | −0.0049 |

Its rise is its mean move away from the gap at ±0.04 Å⁻¹, and a parabola has m/mₑ = 3.81 eV Å² × k² over that rise. These masses are the fitted series' at this one point, and the next section's average over all the warm carriers. A rise that is smaller than the fit's miss of 1.0 meV gives only a rough one.

| Along | Rise (meV) | Mass (mₑ) |
| --- | --- | --- |
| [0 1 1] | 0.90 | 6.8 |
| [1 0 0] | 0.00 | flat |
| [0 −1 1] | −0.10 | flat |

The band at the electrons' edge, in eV from that edge, through k = (0.5, 0.5, 0.5):

| Distance (Å⁻¹) | Along [−2 1 −1] | Along (0.80, 0.48, −0.36) | Along [0 1 1] |
| --- | --- | --- | --- |
| −0.24 | 0.0794 | 0.0904 | 0.0324 |
| −0.22 | 0.0763 | 0.0778 | 0.0270 |
| −0.20 | 0.0714 | 0.0653 | 0.0217 |
| −0.18 | 0.0648 | 0.0533 | 0.0167 |
| −0.16 | 0.0568 | 0.0421 | 0.0121 |
| −0.14 | 0.0476 | 0.0321 | 0.0082 |
| −0.12 | 0.0379 | 0.0234 | 0.0051 |
| −0.10 | 0.0281 | 0.0161 | 0.0028 |
| −0.08 | 0.0190 | 0.0102 | 0.0013 |
| −0.06 | 0.0111 | 0.0057 | 0.0005 |
| −0.04 | 0.0051 | 0.0025 | 0.0001 |
| −0.02 | 0.0013 | 0.0006 | 0.0000 |
| 0.00 | 0.0000 | 0.0000 | 0.0000 |
| 0.02 | 0.0013 | 0.0006 | 0.0000 |
| 0.04 | 0.0051 | 0.0025 | 0.0001 |
| 0.06 | 0.0111 | 0.0057 | 0.0005 |
| 0.08 | 0.0190 | 0.0102 | 0.0013 |
| 0.10 | 0.0281 | 0.0161 | 0.0028 |
| 0.12 | 0.0379 | 0.0234 | 0.0051 |
| 0.14 | 0.0476 | 0.0321 | 0.0082 |
| 0.16 | 0.0568 | 0.0421 | 0.0121 |
| 0.18 | 0.0648 | 0.0533 | 0.0167 |
| 0.20 | 0.0714 | 0.0653 | 0.0217 |
| 0.22 | 0.0763 | 0.0778 | 0.0270 |
| 0.24 | 0.0794 | 0.0904 | 0.0324 |

Its rises and masses are found in the same way.

| Along | Rise (meV) | Mass (mₑ) |
| --- | --- | --- |
| [−2 1 −1] | 5.10 | 1.2 |
| (0.80, 0.48, −0.36) | 2.50 | 2.4 |
| [0 1 1] | 0.10 | flat |

### Effective masses

The mass that counts for conduction averages over every valley and band that the carriers occupy. With one time τ between collisions, σ = ne²τ/m, so the calculated σ/τ and n give the tensor 1/m without any knowledge of τ.

For holes at 300 K, BoltzTraP2 returned these densities and conductivities, with σ/τ in 10¹⁶ S/(m s):

| Fermi level into the band (eV) | Holes per cm³ | xx | xy | xz | yy | yz | zz |
| --- | --- | --- | --- | --- | --- | --- | --- |
| −0.320 | 1.04×10¹⁶ | 0.0003 | 0.0000 | −0.0001 | 0.0007 | 0.0008 | 0.0011 |
| −0.300 | 2.26×10¹⁶ | 0.0007 | −0.0001 | −0.0001 | 0.0014 | 0.0018 | 0.0024 |
| −0.280 | 4.89×10¹⁶ | 0.0015 | −0.0001 | −0.0003 | 0.0031 | 0.0038 | 0.0052 |
| −0.260 | 1.06×10¹⁷ | 0.0032 | −0.0003 | −0.0006 | 0.0067 | 0.0082 | 0.0113 |
| −0.240 | 2.30×10¹⁷ | 0.0069 | −0.0006 | −0.0012 | 0.0144 | 0.0179 | 0.0245 |
| −0.220 | 4.98×10¹⁷ | 0.0149 | −0.0014 | −0.0026 | 0.0313 | 0.0387 | 0.0532 |
| −0.200 | 1.08×10¹⁸ | 0.0323 | −0.0029 | −0.0057 | 0.0678 | 0.0839 | 0.1152 |
| −0.180 | 2.34×10¹⁸ | 0.0701 | −0.0064 | −0.0124 | 0.1468 | 0.1818 | 0.2497 |
| −0.160 | 5.06×10¹⁸ | 0.1519 | −0.0138 | −0.0269 | 0.3180 | 0.3937 | 0.5406 |
| −0.140 | 1.10×10¹⁹ | 0.3293 | −0.0299 | −0.0582 | 0.6877 | 0.8515 | 1.1692 |
| −0.120 | 2.37×10¹⁹ | 0.7133 | −0.0644 | −0.1255 | 1.4832 | 1.8365 | 2.5219 |
| −0.100 | 5.11×10¹⁹ | 1.5439 | −0.1384 | −0.2689 | 3.1810 | 3.9388 | 5.4085 |

Between those rows, the 1.0×10¹⁷ holes per cm³ of a net doping of 10¹⁷ have this σ/τ, in the same unit:

```
    0.002997    -0.000273    -0.000532
   -0.000273     0.006283     0.007780
   -0.000532     0.007780     0.010683
```

Dividing by ne²/mₑ = 0.2818, also in that unit, gives 1/m in 1/mₑ:

```
    0.01064    -0.00097    -0.00189
   -0.00097     0.02230     0.02761
   -0.00189     0.02761     0.03791
```

Its principal masses are 17 along [0 1 1], over 30 along [1 0 0] and over 30 along [0 1 −1]. The conductivity mass of grains side by side is their harmonic mean, 42.3 mₑ, which says only that the band is flat and its carriers are localised. The Fermi level lies 0.261 eV from the edge, inside the gap, where one parabolic band of free electrons would hold 1.02×10¹⁵ per cm³. The density-of-states mass is therefore (1.00×10¹⁷/1.02×10¹⁵)^(2/3) = 21.3 mₑ.

With four different tenths of the k-points left out of the fit, though never the two at the edges, the conductivity mass is 41.93, 41.80, 43.03 and 43.82. Its largest change, 1.5 mₑ, is taken as the error from the sampling.

For electrons at 300 K, BoltzTraP2 returned these densities and conductivities, with σ/τ in 10¹⁶ S/(m s):

| Fermi level into the band (eV) | Electrons per cm³ | xx | xy | xz | yy | yz | zz |
| --- | --- | --- | --- | --- | --- | --- | --- |
| −0.248 | 1.13×10¹⁶ | 0.0113 | −0.0008 | 0.0008 | 0.0084 | −0.0046 | 0.0061 |
| −0.228 | 2.45×10¹⁶ | 0.0246 | −0.0017 | 0.0017 | 0.0182 | −0.0101 | 0.0132 |
| −0.208 | 5.30×10¹⁶ | 0.0533 | −0.0037 | 0.0037 | 0.0394 | −0.0218 | 0.0285 |
| −0.188 | 1.15×10¹⁷ | 0.1154 | −0.0080 | 0.0081 | 0.0854 | −0.0472 | 0.0618 |
| −0.168 | 2.49×10¹⁷ | 0.2501 | −0.0172 | 0.0175 | 0.1851 | −0.1023 | 0.1339 |
| −0.148 | 5.40×10¹⁷ | 0.5419 | −0.0373 | 0.0379 | 0.4008 | −0.2216 | 0.2901 |
| −0.128 | 1.17×10¹⁸ | 1.1731 | −0.0807 | 0.0820 | 0.8670 | −0.4792 | 0.6274 |
| −0.108 | 2.53×10¹⁸ | 2.5362 | −0.1740 | 0.1767 | 1.8708 | −1.0340 | 1.3539 |
| −0.088 | 5.45×10¹⁸ | 5.4661 | −0.3725 | 0.3782 | 4.0155 | −2.2192 | 2.9064 |
| −0.068 | 1.17×10¹⁹ | 11.7058 | −0.7863 | 0.7974 | 8.5238 | −4.7103 | 6.1713 |
| −0.048 | 2.47×10¹⁹ | 24.7433 | −1.6133 | 1.6317 | 17.6886 | −9.7727 | 12.8143 |
| −0.028 | 5.10×10¹⁹ | 51.0176 | −3.1319 | 3.1503 | 35.1419 | −19.4096 | 25.4863 |

Between those rows, the 1.0×10¹⁷ electrons per cm³ of a net doping of 10¹⁷ have this σ/τ, in the same unit:

```
    0.100388    -0.006925     0.007038
   -0.006925     0.074307    -0.041071
    0.007038    -0.041071     0.053768
```

Dividing by ne²/mₑ = 0.2818, also in that unit, gives 1/m in 1/mₑ:

```
    0.35625    -0.02457     0.02498
   -0.02457     0.26369    -0.14575
    0.02498    -0.14575     0.19081
```

Its principal masses are 2.5 along [−2 1 −1], 3.0 along (0.80, 0.48, −0.35) and 13 along [0 1 1]. The conductivity mass of grains side by side is their harmonic mean, 3.70 mₑ. The Fermi level lies 0.192 eV from the edge, inside the gap, where one parabolic band of free electrons would hold 1.52×10¹⁶ per cm³. The density-of-states mass is therefore (1.00×10¹⁷/1.52×10¹⁶)^(2/3) = 3.51 mₑ.

With four different tenths of the k-points left out of the fit, though never the two at the edges, the conductivity mass is 3.778, 3.771, 3.678 and 3.790. Its largest change, 0.090 mₑ, is taken as the error from the sampling. BoltzTraP2's four fits and sums, for both carriers, took 8 s on 4 CPUs (AMD EPYC).

Hotter carriers reach further from the edge, where a band is no longer a parabola and other valleys begin:

| Carriers | T (K) | Lightest | Middle | Heaviest | Conductivity mass | Density-of-states mass |
| --- | --- | --- | --- | --- | --- | --- |
| holes | 300 | 17.0 | over 30 | over 30 | over 30 | 21.3 |
| holes | 600 | over 30 | over 30 | over 30 | over 30 | 15.4 |
| holes | 900 | 24.2 | over 30 | over 30 | over 30 | 12.2 |
| electrons | 300 | 2.48 | 3.02 | 13.0 | 3.70 | 3.51 |
| electrons | 600 | 2.92 | 6.18 | 23.1 | 5.48 | 3.76 |
| electrons | 900 | 3.08 | 10.2 | 25.0 | 6.49 | 3.69 |

### The undoped crystal

A band holds carriers as N = 2(m kT/2πħ²)^(3/2) levels at its edge would, with m the density-of-states mass above. Heat then excites nᵢ = √(N_c N_v) exp(−E_g/2kT) of each kind. The gap is 0.850 + 1.808 = 2.658 eV, with the correction from the dielectric-dependent hybrid of r²SCAN, and is kept at its value for atoms at rest. Hybrids differ in how much exact exchange they mix in, and so in the gap. In the calculation of this polymorph's optics, HSE06 widens it by 1.894 − 0.841 = 1.053 eV. That would multiply nᵢ at 300 K by exp((1.808 − 1.053) eV/2kT), which is about 2.2×10⁶, and shows how uncertain nᵢ is.

| T (K) | N_c (per cm³) | N_v (per cm³) | E_g/2kT | nᵢ (per cm³) | Fermi level above the valence top (eV) |
| --- | --- | --- | --- | --- | --- |
| 300 | 1.65×10²⁰ | 2.47×10²¹ | 51.41 | 0.0302 | 1.364 |
| 600 | 5.18×10²⁰ | 4.28×10²¹ | 25.70 | 1.02×10¹⁰ | 1.384 |
| 900 | 9.23×10²⁰ | 5.56×10²¹ | 17.14 | 8.19×10¹³ | 1.399 |

### Limits

A mass's error bar is its largest change when a tenth of the k-points is left out of the fit. That covers the sampling alone, and not the functional or the model. Spin–orbit coupling is left out of S6, though heavy elements make up much of a band edge in the run that relaxed the cell, so that side's mass is uncertain. No Boltzmann mobility is given for holes. The holes' conductivity mass is over 3 electron masses, so they would go only about an atomic spacing between collisions, and band transport doesn't describe them. No Boltzmann mobility is given for electrons. The electrons' conductivity mass is over 3 electron masses, so they would go only about an atomic spacing between collisions, and band transport doesn't describe them. Whether the crystal can be doped is a question for its defects.

## Thermoelectric transport in Tl2GaRhF6 (S6)

The bands are VASP's, in r²SCAN, with a Hubbard U where the polymorph has one.

The values are those of state S6, which stands for the polymorph. The bands, and any rates of scattering, are those of the calculation of the carriers.

### From the bands alone

The Seebeck coefficient S is the mean entropy that a carrier takes with it, over its charge. It depends on how the time between collisions changes with energy, and not on its size, so with few carriers, all of one kind, the bands nearly settle it. Rigid bands are filled to each doping. Two simple models show how much it hangs on the scattering: one time for all carriers, and a rate in proportion to the density of states, as sound waves give. σ/τ is the conductivity for each second of that one time. A mean S is tr(σS)/tr σ, in which each direction counts by its conductivity, so off-diagonal terms can put it outside the three entries shown. The second model's rate can turn the sign of S, which is that model's doing and no prediction. Where heat excites about as many carriers as the doping gives, electrons and holes cancel in S, which then hangs on the gap and on the ratio of their times.

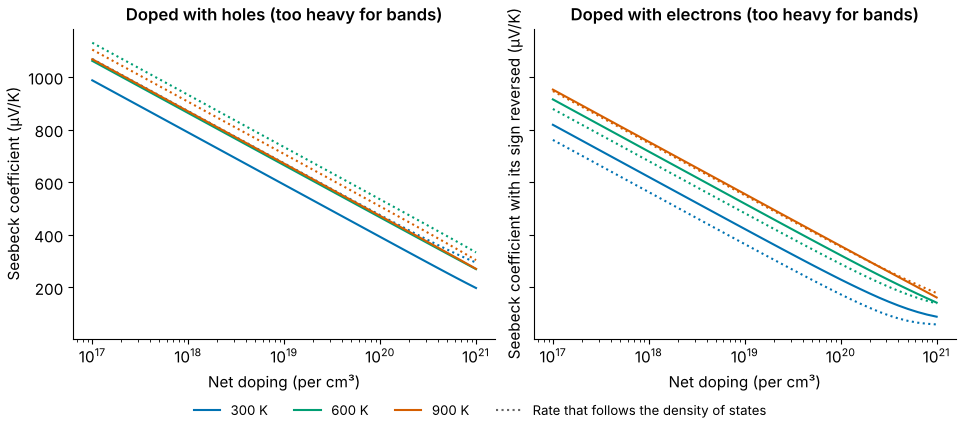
The Seebeck coefficient of Tl2GaRhF6 (S6) from its bands alone, for grains side by side. Solid lines give every carrier the same time between collisions, and dotted ones a rate of scattering in proportion to the density of states. Where the carriers are too heavy for bands, the values are only formal.

With holes, which are too heavy for band transport, so that these are formal values, BoltzTraP2's sums give the following, with S in μV/K:

| T (K) | Net doping per cm³ | Fermi level into the band (eV) | S xx | S yy | S zz | Mean S | Mean S in the second model | σ/τ (S/(m s)) |
| --- | --- | --- | --- | --- | --- | --- | --- | --- |
| 300 | 10¹⁷ | −0.261 | +1232 | +954 | +949 | +988 | +1069 | 6.65×10¹³ |
| 300 | 3×10¹⁷ | −0.233 | +1137 | +860 | +855 | +893 | +974 | 2.00×10¹⁴ |
| 300 | 10¹⁸ | −0.202 | +1034 | +756 | +751 | +789 | +871 | 6.65×10¹⁴ |
| 300 | 3×10¹⁸ | −0.174 | +939 | +661 | +656 | +695 | +776 | 2.00×10¹⁵ |
| 300 | 10¹⁹ | −0.142 | +835 | +558 | +552 | +591 | +672 | 6.65×10¹⁵ |
| 300 | 3×10¹⁹ | −0.114 | +740 | +463 | +457 | +496 | +578 | 1.99×10¹⁶ |
| 300 | 10²⁰ | −0.082 | +636 | +359 | +353 | +393 | +475 | 6.57×10¹⁶ |
| 300 | 3×10²⁰ | −0.053 | +539 | +263 | +257 | +298 | +384 | 1.92×10¹⁷ |
| 300 | 10²¹ | −0.018 | +427 | +156 | +147 | +198 | +295 | 5.86×10¹⁷ |
| 600 | 10¹⁷ | −0.551 | +1147 | +981 | +973 | +1062 | +1131 | 5.62×10¹³ |
| 600 | 3×10¹⁷ | −0.495 | +1052 | +886 | +878 | +967 | +1036 | 1.68×10¹⁴ |
| 600 | 10¹⁸ | −0.432 | +949 | +782 | +774 | +863 | +932 | 5.62×10¹⁴ |
| 600 | 3×10¹⁸ | −0.376 | +854 | +688 | +680 | +769 | +837 | 1.68×10¹⁵ |
| 600 | 10¹⁹ | −0.313 | +750 | +584 | +576 | +665 | +734 | 5.61×10¹⁵ |
| 600 | 3×10¹⁹ | −0.256 | +655 | +489 | +481 | +570 | +639 | 1.68×10¹⁶ |
| 600 | 10²⁰ | −0.194 | +551 | +385 | +377 | +467 | +535 | 5.60×10¹⁶ |
| 600 | 3×10²⁰ | −0.135 | +454 | +289 | +281 | +372 | +440 | 1.67×10¹⁷ |
| 600 | 10²¹ | −0.068 | +343 | +180 | +171 | +270 | +333 | 5.51×10¹⁷ |
| 900 | 10¹⁷ | −0.847 | +1107 | +992 | +984 | +1068 | +1104 | 5.48×10¹³ |
| 900 | 3×10¹⁷ | −0.762 | +1012 | +897 | +889 | +973 | +1010 | 1.64×10¹⁴ |
| 900 | 10¹⁸ | −0.669 | +908 | +794 | +785 | +869 | +906 | 5.48×10¹⁴ |
| 900 | 3×10¹⁸ | −0.584 | +814 | +699 | +691 | +775 | +811 | 1.64×10¹⁵ |
| 900 | 10¹⁹ | −0.490 | +710 | +595 | +587 | +671 | +707 | 5.48×10¹⁵ |
| 900 | 3×10¹⁹ | −0.405 | +615 | +500 | +492 | +576 | +613 | 1.64×10¹⁶ |
| 900 | 10²⁰ | −0.311 | +511 | +396 | +388 | +472 | +508 | 5.47×10¹⁶ |
| 900 | 3×10²⁰ | −0.224 | +414 | +300 | +292 | +377 | +412 | 1.64×10¹⁷ |
| 900 | 10²¹ | −0.124 | +305 | +192 | +183 | +271 | +304 | 5.45×10¹⁷ |

With four different tenths of the k-points left out of the fit, the mean S at 300 K and 10¹⁹ holes per cm³ is +589.3, +589.5, +590.7 and +591.8.

With electrons, which are too heavy for band transport, so that these are formal values, BoltzTraP2's sums give the following, with S in μV/K:

| T (K) | Net doping per cm³ | Fermi level into the band (eV) | S xx | S yy | S zz | Mean S | Mean S in the second model | σ/τ (S/(m s)) |
| --- | --- | --- | --- | --- | --- | --- | --- | --- |
| 300 | 10¹⁷ | −0.192 | −869 | −781 | −784 | −819 | −761 | 7.62×10¹⁴ |
| 300 | 3×10¹⁷ | −0.163 | −775 | −686 | −689 | −724 | −666 | 2.28×10¹⁵ |
| 300 | 10¹⁸ | −0.132 | −671 | −582 | −586 | −620 | −563 | 7.61×10¹⁵ |
| 300 | 3×10¹⁸ | −0.103 | −576 | −488 | −491 | −526 | −468 | 2.28×10¹⁶ |
| 300 | 10¹⁹ | −0.072 | −473 | −384 | −387 | −422 | −365 | 7.55×10¹⁶ |
| 300 | 3×10¹⁹ | −0.043 | −380 | −290 | −293 | −329 | −272 | 2.23×10¹⁷ |
| 300 | 10²⁰ | −0.008 | −280 | −187 | −190 | −230 | −174 | 7.01×10¹⁷ |
| 300 | 3×10²⁰ | +0.029 | −196 | −98 | −102 | −149 | −97 | 1.81×10¹⁸ |
| 300 | 10²¹ | +0.086 | −112 | −41 | −54 | −89 | −59 | 4.43×10¹⁸ |
| 600 | 10¹⁷ | −0.442 | −948 | −872 | −891 | −915 | −879 | 5.14×10¹⁴ |
| 600 | 3×10¹⁷ | −0.385 | −853 | −778 | −797 | −820 | −784 | 1.54×10¹⁵ |
| 600 | 10¹⁸ | −0.323 | −750 | −674 | −693 | −717 | −680 | 5.14×10¹⁵ |
| 600 | 3×10¹⁸ | −0.266 | −655 | −579 | −598 | −622 | −586 | 1.54×10¹⁶ |
| 600 | 10¹⁹ | −0.204 | −551 | −476 | −495 | −519 | −482 | 5.13×10¹⁶ |
| 600 | 3×10¹⁹ | −0.146 | −457 | −381 | −401 | −424 | −389 | 1.53×10¹⁷ |
| 600 | 10²⁰ | −0.082 | −354 | −280 | −300 | −323 | −289 | 5.00×10¹⁷ |
| 600 | 3×10²⁰ | −0.019 | −260 | −190 | −214 | −233 | −206 | 1.43×10¹⁸ |
| 600 | 10²¹ | +0.066 | −158 | −105 | −138 | −142 | −139 | 4.21×10¹⁸ |
| 900 | 10¹⁷ | −0.708 | −970 | −917 | −946 | −952 | −947 | 4.34×10¹⁴ |
| 900 | 3×10¹⁷ | −0.623 | −876 | −823 | −851 | −858 | −852 | 1.30×10¹⁵ |
| 900 | 10¹⁸ | −0.530 | −772 | −719 | −748 | −754 | −748 | 4.34×10¹⁵ |
| 900 | 3×10¹⁸ | −0.444 | −677 | −624 | −653 | −659 | −654 | 1.30×10¹⁶ |
| 900 | 10¹⁹ | −0.351 | −574 | −521 | −549 | −556 | −550 | 4.34×10¹⁶ |
| 900 | 3×10¹⁹ | −0.265 | −479 | −426 | −455 | −461 | −456 | 1.30×10¹⁷ |
| 900 | 10²⁰ | −0.169 | −375 | −323 | −352 | −358 | −355 | 4.28×10¹⁷ |
| 900 | 3×10²⁰ | −0.078 | −279 | −229 | −260 | −264 | −266 | 1.25×10¹⁸ |
| 900 | 10²¹ | +0.037 | −171 | −128 | −162 | −162 | −179 | 3.88×10¹⁸ |

With four different tenths of the k-points left out of the fit, the mean S at 300 K and 10¹⁹ electrons per cm³ is −423.3, −424.4, −421.7 and −423.6.

### Limits

The error bar on a Seebeck coefficient from the bands alone is its largest change when a tenth of the k-points is left out of the fit. That covers the sampling alone, and not the functional or the model. Spin–orbit coupling is left out of S6, though heavy elements make up much of a band edge in the run that relaxed the cell, so that side's mass is uncertain. No power factor is given for holes. The holes' conductivity mass is over 3 electron masses, so they would go only about an atomic spacing between collisions, and band transport doesn't describe them. No power factor is given for electrons. The electrons' conductivity mass is over 3 electron masses, so they would go only about an atomic spacing between collisions, and band transport doesn't describe them. The holes are so heavy that they may hop, and the Seebeck coefficient of a band then doesn't apply. The electrons are so heavy that they may hop, and the Seebeck coefficient of a band then doesn't apply. The bands are taken as rigid, and as they are at 0 K. Whether the crystal can be doped so far, or survives these temperatures, isn't decided here.
